# Simulated properties of V2Fe5Te2S8, polymorph S651

The nominal charges in V2Fe5Te2S8 are V +5, Fe +2, Te -2 and S -2. A structure search gave the polymorphs and their orderings their names. “The learned potential” is the interatomic potential of that search. Our DFT code, like VASP, is a plane-wave DFT code. These logs supplement a report on the compound, whose other calculations supply the inputs that aren't derived here.

S651, an ordered state, as partly relaxed in r²SCAN+rVV10 with no U, in fractional coordinates:
P1; a 3.472, b 6.103, c 28.733, α 89.4, β 89.7, γ 90.0
V 0.616 0.866 0.806
V 0.141 0.048 0.194
V 0.115 0.352 0.807
V 0.640 0.562 0.195
Fe 0.620 0.863 0.703
Fe 0.137 0.052 0.298
Fe 0.624 0.871 0.602
Fe 0.132 0.044 0.399
Fe 0.128 0.040 0.500
Fe 0.119 0.367 0.703
Fe 0.637 0.547 0.298
Fe 0.124 0.369 0.602
Fe 0.632 0.546 0.399
Fe 0.628 0.541 0.500
Te 0.622 0.712 0.951
Te 0.616 0.718 0.046
Te 0.618 0.220 0.047
Te 0.616 0.219 0.951
S 0.614 0.525 0.849
S 0.142 0.725 0.150
S 0.118 0.695 0.754
S 0.639 0.885 0.247
S 0.622 0.534 0.653
S 0.135 0.714 0.348
S 0.626 0.205 0.551
S 0.130 0.376 0.449
S 0.114 0.024 0.851
S 0.642 0.226 0.152
S 0.617 0.195 0.753
S 0.139 0.385 0.247
S 0.122 0.035 0.653
S 0.635 0.215 0.348
S 0.126 0.705 0.551
S 0.630 0.875 0.449
V has 6 S at 2.36–2.57 Å; Fe has 6 S at 2.47–2.51 Å; Te–Te contacts of 2.74–3.10 Å.
By those neighbours, the V polyhedra share edges with one another and form sheets; the Fe polyhedra share corners, edges and faces with one another and form sheets. All the bonds between cations and anions together form isolated groups and sheets.

A calculation below may use another cell or other axes, or relax the structure again.

## Magnetism of V2Fe5Te2S8, polymorph S651

These runs look for the magnetic ground state. They fix a Hubbard U, try several fillings of the open shells, and go on to compare spin orders where there are any to compare.

Starting structure, polymorph S651, from a relaxation in r²SCAN+rVV10 that didn't meet its tolerances
atoms  volume (Å³ an atom)
34     17.904

Our DFT code, linear response in r²SCAN+U, polymorph S651, in a first state, with U in = Fe 4.0 eV, V 4.0 eV, cell repeated 2×1×1
Crystal: 68 atoms, lattice volume = 1217.503 Å³
V (atom 16 and its equivalents): n₀ = 3.6718, χ₀ = -0.6579 eV⁻¹, χ = -0.1506 eV⁻¹, U = 5.139 eV
V (atom 17 and its equivalents): n₀ = 3.4854, χ₀ = -0.3668 eV⁻¹, χ = -0.1395 eV⁻¹, U = 4.446 eV
V (atom 18 and its equivalents): n₀ = 3.4844, χ₀ = -0.3692 eV⁻¹, χ = -0.1413 eV⁻¹, U = 4.372 eV
V (atom 19 and its equivalents): n₀ = 3.6877, χ₀ = -0.5400 eV⁻¹, χ = -0.1422 eV⁻¹, U = 5.192 eV
Fe (atom 20 and its equivalents): n₀ = 6.2932, χ₀ = -0.1145 eV⁻¹, χ = -0.0781 eV⁻¹, U = 4.074 eV
Fe (atom 21 and its equivalents): n₀ = 6.2902, χ₀ = -0.1141 eV⁻¹, χ = -0.0775 eV⁻¹, U = 4.135 eV
Fe (atom 22 and its equivalents): n₀ = 6.2822, χ₀ = -0.1001 eV⁻¹, χ = -0.0715 eV⁻¹, U = 3.992 eV
Fe (atom 23 and its equivalents): n₀ = 6.2978, χ₀ = -0.1057 eV⁻¹, χ = -0.0741 eV⁻¹, U = 4.024 eV
(the other sites' lines are left out, though they count in each element's mean)

Our DFT code, linear response in r²SCAN+U, polymorph S651, in the lowest state of the search below, with U in = Fe 4.06 eV, V 4.79 eV, cell repeated 2×1×1
Crystal: 68 atoms, lattice volume = 1217.503 Å³
V (atom 16 and its equivalents): n₀ = 3.6884, χ₀ = -0.3292 eV⁻¹, χ = -0.1230 eV⁻¹, U = 5.097 eV
V (atom 17 and its equivalents): n₀ = 3.4588, χ₀ = -0.3373 eV⁻¹, χ = -0.1359 eV⁻¹, U = 4.394 eV
V (atom 18 and its equivalents): n₀ = 3.4580, χ₀ = -0.3430 eV⁻¹, χ = -0.1364 eV⁻¹, U = 4.418 eV
V (atom 19 and its equivalents): n₀ = 3.6892, χ₀ = -0.3101 eV⁻¹, χ = -0.1215 eV⁻¹, U = 5.005 eV
Fe (atom 20 and its equivalents): n₀ = 6.2922, χ₀ = -0.1138 eV⁻¹, χ = -0.0757 eV⁻¹, U = 4.418 eV
Fe (atom 21 and its equivalents): n₀ = 6.2905, χ₀ = -0.1139 eV⁻¹, χ = -0.0758 eV⁻¹, U = 4.406 eV
Fe (atom 22 and its equivalents): n₀ = 6.2806, χ₀ = -0.1005 eV⁻¹, χ = -0.0705 eV⁻¹, U = 4.233 eV
Fe (atom 23 and its equivalents): n₀ = 6.2930, χ₀ = -0.1047 eV⁻¹, χ = -0.0723 eV⁻¹, U = 4.270 eV
(the other sites' lines are left out, though they count in each element's mean)



Occupation-matrix control in r²SCAN+U, polymorph S651, V with 0 electrons: 1 of 1 starts converged (the shell has 1 high-spin filling), and the lowest 1 are listed. Heights are counted from the state that the search began with, which lies below them all
start           above lowest (eV an ion)  gap (eV)  moments (μB)
↑ none, ↓ none  0.0097                    0.00      S |m| 0.08 to 0.18 V |m| 1.86 to 2.34 Fe |m| 3.55 to 3.62

Occupation-matrix control in r²SCAN+U, polymorph S651, Fe with 6 electrons: 9 of 9 starts converged (the shell has 5 high-spin fillings), and the lowest 9 are listed
start                         above lowest (eV an ion)  gap (eV)  moments (μB)
↑ z2 xz yz x2-y2 xy, ↓ yz     0.0000                    0.00      S |m| 0.05 to 0.19 V |m| 1.98 to 2.36 Fe |m| 3.58 to 3.62
↑ z2 xz yz x2-y2 xy, ↓ xy     0.0002                    0.00      S |m| 0.05 to 0.19 V |m| 1.98 to 2.36 Fe |m| 3.58 to 3.62
↑ z2 xz yz x2-y2 xy, ↓ xz     0.0004                    0.00      S |m| 0.05 to 0.19 V |m| 1.98 to 2.36 Fe |m| 3.58 to 3.62
↑ z2 xz yz x2-y2 xy, ↓ z2     0.0021                    0.00      S |m| 0.04 to 0.19 V |m| 1.98 to 2.36 Fe |m| 3.58 to 3.62
↑ z2 xz yz, ↓ z2 xz yz        0.6505                    0.00      S |m| 0.01 to 0.17 V |m| 1.93 to 2.33 Fe |m| 0.05 to 3.54
↑ z2 xz yz xy, ↓ yz xy        0.7393                    0.00      S |m| 0.00 to 0.19 V |m| 1.97 to 2.33 Fe |m| 2.00 to 3.55
↑ z2 xz yz xy, ↓ xz yz        0.7488                    0.00      S |m| 0.01 to 0.19 V |m| 1.97 to 2.33 Fe |m| 2.03 to 3.57
↑ z2 xz yz x2-y2 xy, ↓ x2-y2  0.7504                    0.00      S |m| 0.10 to 0.19 V |m| 1.98 to 2.38 Fe |m| 3.58 to 3.62
↑ xz yz xy, ↓ xz yz xy        0.9413                    0.00      S |m| 0.00 to 0.20 V |m| 1.94 to 2.31 Fe |m| 0.00 to 0.02

U-ramping in r²SCAN+U, polymorph S651
share of U  E (eV)        gap (eV)
0           -99017.19232  0.0
0.1         -99014.38303  0.0
0.2         -99011.79035  0.0
0.4         -99007.13256  0.0
0.6         -99002.89626  0.0
0.8         -98999.00541  0.0
1           -98995.48144  0.0

The routes to the ground state at that U, polymorph S651. Each is named for its start, which the run is free to leave. The fillings tried have the nominal charge's count of electrons, or one within an electron of it. Where none of them beat the state that the search began with, an element's lowest filling is that state's
route                          E (eV)        gap (eV)  moments (μB)
lowest of all                  -98995.62287  0.0       S |m| 0.05 to 0.19 V +2.36,+1.98,+1.99,+2.36 Fe |m| 3.58 to 3.62
each element's lowest filling  -98995.62264  0.0       S |m| 0.05 to 0.19 V +2.36,+1.98,+1.99,+2.36 Fe |m| 3.58 to 3.62
Our code's search              -98995.62277  0.0       S |m| 0.05 to 0.19 V +2.00,+2.34,+2.34,+1.99 Fe |m| 3.56 to 3.62
U-ramping                      -98995.48144  0.0       S |m| 0.04 to 0.18 V +1.94,+2.36,+1.92,+1.95 Fe |m| 3.55 to 3.62

Unlike fillings after relaxation of the cell and atoms in r²SCAN+U+D4, polymorph S651. The spin orders are calculated on filling 1
state      atoms  volume (Å³ an atom)  space group  E (eV)        gap (eV)  moments (μB)
filling 1  34     19.699               P1           -99003.30954  0.0       S |m| 0.02 to 0.16 V +2.51,+2.05,+2.06,+2.51 Fe |m| 3.61 to 3.66
filling 2  34     19.72                P1           -99002.9158   0.0       S |m| 0.02 to 0.15 V +1.99,+2.06,+1.99,+2.50 Fe |m| 3.61 to 3.65
filling 3  34     19.045               P1           -98996.06477  0.0       S |m| 0.00 to 0.15 V +2.49,+2.01,+2.04,+2.47 Fe |m| 0.01 to 3.60

The same in HSE06+D4, polymorph S651
state      E (eV)        gap (eV)  moments (μB)
filling 1  -98846.86872  0.0       S |m| 0.00 to 0.19 V +2.37,+1.88,+1.87,+2.37 Fe |m| 0.08 to 3.63
filling 2  -98850.02775  0.0       S |m| 0.06 to 0.19 V +1.83,+1.85,+1.83,+2.31 Fe |m| 3.59 to 3.62
filling 3  -98840.26934  0.0       V +2.36,+1.83,+1.86,+2.34 Fe |m| 0.01 to 3.56

The primitive cell to which the supercells and wavevectors below refer, and its spins, polymorph S651
a =   3.6517  -0.0068   0.0186  (Å; length 3.652)
b =  -0.0119   6.3069   0.2327  (Å; length 6.311)
c =   0.2981   1.4225  29.1358  (Å; length 29.172)
element  fractional position   moment (μB)
V        0.5861 0.7714 0.8096  +2.51
V        0.1558 0.1407 0.1921  +2.05
V        0.0969 0.2435 0.8102  +2.06
V        0.6701 0.6692 0.1881  +2.51
Fe       0.6021 0.8110 0.7048  +3.65
Fe       0.1489 0.1259 0.2974  +3.62
Fe       0.6217 0.8683 0.6022  +3.66
Fe       0.1394 0.0953 0.3984  +3.64
Fe       0.1293 0.0749 0.5003  +3.64
Fe       0.1048 0.3203 0.7032  +3.61
Fe       0.6533 0.6185 0.2946  +3.64
Fe       0.1160 0.3691 0.6015  +3.65
Fe       0.6355 0.5962 0.3977  +3.66
Fe       0.6297 0.5736 0.5006  +3.65

Collinear spin orders in r²SCAN+U, polymorph S651: the lowest 14 of 35, each against parallel spins in its own supercell (rows of the matrix on the primitive cell)
supercell    spins           above parallel (meV a primitive cell)  gap (eV)
100/010/001  ududdduuddduud  -508.735                               0.00
100/010/001  uuuudduuddduud  -505.433                               0.00
100/010/001  uuuuuudduuuddu  -501.232                               0.00
100/010/001  ududuudduuuddu  -499.562                               0.00
100/010/001  ududduududuudu  -411.377                               0.00
100/010/001  ududduuddduudd  -384.439                               0.00
100/010/001  uuuuuuuuddduud  -361.777                               0.00
100/010/001  ududddduuudduu  -325.876                               0.00
100/010/001  uuuuddddduuuuu  -302.150                               0.00
100/010/001  udududddddduuu  -285.962                               0.00
100/010/001  udduuddududdud  -285.456                               0.00
100/010/001  uuuuuuudduudud  -267.133                               0.00
100/010/001  udududuuuddddu  -252.270                               0.00
100/010/001  uuuudddduddddu  -242.507                               0.00

The order that is called the lowest from here on, polymorph S651
ududdduuddduud in 100/010/001

Heisenberg fit, E = −Σ J s·s′ over pairs of unit spins within 11.75 Å, polymorph S651: 35 orders, rms energy 266.667 meV, rms miss of an order that is left out 22.786 meV
pair   distance (Å)  pairs a cell  J (meV)         error (meV)
Fe–Fe  2.94–3.00     6             -7.285          1.253
Fe–Fe  3.59–3.71     36            1.401           0.456
Fe–Fe  4.62–4.81     36            -4.257          0.336
Fe–Fe  5.13–5.16     6             -9.290          0.548
Fe–Fe  5.90–5.99     2             not determined
Fe–Fe  6.24–6.37     54            -0.594          0.401
Fe–Fe  6.85–7.04     39            not determined
Fe–Fe  7.05–7.24     14            not determined
Fe–Fe  7.26–7.34     37            not determined
Fe–Fe  7.76–7.92     28            not determined
Fe–Fe  7.96–8.15     33            not determined
Fe–Fe  8.16–8.22     11            not determined
Fe–Fe  8.50–8.63     6             not determined
Fe–Fe  8.71–8.90     7             not determined
Fe–Fe  8.91–9.11     8             not determined
Fe–Fe  9.12–9.29     13            not determined
Fe–Fe  9.37–9.57     11            not determined
Fe–Fe  9.58–9.77     95            not determined
Fe–Fe  9.78–9.97     12            not determined
Fe–Fe  9.99–10.19    61            not determined
Fe–Fe  10.19–10.39   22            not determined
Fe–Fe  10.41–10.56   21            not determined
Fe–Fe  10.63–10.81   4             not determined
Fe–Fe  10.84–11.03   58            not determined
Fe–Fe  11.14–11.33   27            not determined
Fe–Fe  11.34–11.54   41            not determined
Fe–Fe  11.54–11.73   22            not determined
Fe–Fe  11.74–11.74   1             not determined
Fe–V   3.05–3.12     4             0.956           1.558
Fe–V   4.61–4.81     17            -0.384          0.445
Fe–V   4.82–4.89     7             0.904           0.619
Fe–V   6.00–6.09     4             not determined
Fe–V   6.84–7.04     20            not determined
Fe–V   7.04–7.23     28            not determined
Fe–V   7.75–7.94     17            not determined
Fe–V   7.96–8.12     7             not determined
Fe–V   8.54–8.73     10            not determined
Fe–V   8.77–8.96     15            not determined
Fe–V   9.08–9.28     8             not determined
Fe–V   9.31–9.50     13            not determined
Fe–V   9.52–9.69     14            not determined
Fe–V   9.72–9.91     12            not determined
Fe–V   9.95–10.15    29            not determined
Fe–V   10.15–10.31   21            not determined
Fe–V   10.45–10.63   10            not determined
Fe–V   10.69–10.85   4             not determined
Fe–V   10.90–11.10   7             not determined
Fe–V   11.12–11.32   22            not determined
Fe–V   11.33–11.52   50            not determined
Fe–V   11.53–11.73   17            not determined
Fe–V   11.74–11.74   2             not determined
V–V    3.47–3.65     8             not determined
V–V    3.77–3.82     4             not determined
V–V    6.19–6.38     10            not determined
V–V    6.44–6.45     2             not determined
V–V    7.28–7.30     12            not determined
V–V    9.46–9.64     11            not determined
V–V    9.66–9.83     13            not determined
V–V    10.75–10.83   4             not determined
V–V    10.96–11.13   10            not determined
V–V    11.39–11.57   4             not determined
V–V    11.60–11.74   4             not determined

Classical Monte Carlo on the fitted couplings, without anisotropy, polymorph S651. Those that aren't determined keep the damped fit's own values. The order parameter m is the root of the spins' share in their strongest wavevector, and the other columns are the largest cell's. χ is from the net moment's mean square with nothing subtracted, so in a cell with a net moment it grows with the cell
T (K)  m, 896 spins  m, 1680 spins  m, 3584 spins  C (k_B a spin)  χ (μB/T a spin)  net moment / saturation  wavevector
20     0.792         0.841          0.786          1.00            15.2             0.185                    0 0 0.5
25.9   0.892         0.724          0.811          1.06            8.22             0.157                    0 0 0.5
34.3   0.851         0.834          0.738          1.04            7.89             0.178                    0 0 0.5
45.5   0.772         0.703          0.665          1.25            8.28             0.210                    0 0 0
56.3   0.720         0.711          0.803          1.44            10.2             0.260                    0 0 0
74.7   0.714         0.647          0.729          1.16            5.7              0.223                    0 0 0
92.4   0.634         0.594          0.600          1.47            1.99             0.143                    0 0 0
123    0.520         0.479          0.503          1.36            0.552            0.088                    0 0 0
152    0.419         0.411          0.379          1.38            0.133            0.047                    0 0 0
201    0.228         0.180          0.135          0.42            0.0121           0.015                    0.062 0 0

Peaks in that Monte Carlo, polymorph S651
spins  peak of m's variance (K)  maximum of smoothed C (K)  its height (k_B a spin)
896    50.66                     106                        1.52
1680   50.43                     92.4                       1.60
3584   65.3                      99.2                       1.56
peak of m's variance for 8 sets of couplings drawn from the fit's errors, each cooled through half as many temperatures, 896 spins (K): 26.59, 47.95, 18.28, 41.8, 45.3, 36.81, 32.24, 83.9
their standard deviation (K): 19.72
m at the lowest temperature (2 K), from the smallest cell to the largest: 0.871, 0.944, 0.933
the largest cell's strongest wavevector at the 38 temperatures below the peak: 0 0 0.5 at 29; 0 0 0 at 9
its highest m there: 0.965
m stays large well above the peak of its variance, so that peak may lie below the temperature at which the order is lost
changes of that wavevector where m > 0.7: 27.75–29.78 K, [0.0, 0.0, 0.5] to [0.0, 0.0, 0.0]; 29.78–34.31 K, [0.0, 0.0, 0.0] to [0.0, 0.0, 0.5]; 39.53–48.87 K, [0.0, 0.0, 0.5] to [0.0, 0.0, 0.0]

The lowest order after its own relaxation in r²SCAN+U+D4, polymorph S651
state         atoms  volume (Å³ an atom)  space group  E (eV)        gap (eV)  moments (μB)
lowest order  34     19.502               P1           -99003.87016  0.0       S |m| 0.00 to 0.15 V +2.48,-2.03,+2.00,-2.50 Fe |m| 3.55 to 3.60



Our DFT code, the lowest of the runs with spin–orbit coupling, polymorph S651. Fully relativistic potentials give this energy a zero of its own.
r²SCAN+U gives a shell that isn't half full too little orbital moment, in an f shell by several times, so its orbital and total moments here are unreliable
Magnetization: |M| = 7.9907 μB,  M = (+0.0042, -7.9907, -0.0064) μB
E sigma→0 (E₀):  -98932.679846 eV
--- Hubbard shell moments (per corrected site; Tr N in electrons; μ in μ_B) ---
  shell 0 (V): Tr N=3.5838  μ_S=(+0.0001, +2.9288, +0.0001)  μ_L=(-0.0004, -0.0256, -0.0010)  μ=(-0.0003, +2.9032, -0.0009)
  shell 1 (V): Tr N=3.3934  μ_S=(+0.0003, -2.3959, -0.0002)  μ_L=(-0.0004, +0.0325, +0.0045)  μ=(-0.0000, -2.3633, +0.0042)
  shell 2 (V): Tr N=3.3965  μ_S=(+0.0001, +2.3701, -0.0005)  μ_L=(+0.0014, -0.0335, +0.0002)  μ=(+0.0014, +2.3366, -0.0003)
  shell 3 (V): Tr N=3.5689  μ_S=(-0.0001, -2.9633, +0.0001)  μ_L=(-0.0025, +0.0273, -0.0001)  μ=(-0.0026, -2.9360, -0.0000)
  shell 4 (Fe): Tr N=6.2898  μ_S=(-0.0001, -3.6671, +0.0002)  μ_L=(-0.0036, -0.0480, +0.0066)  μ=(-0.0037, -3.7150, +0.0068)
  (the other shells' lines are left out)

### Limits

An order is the lowest only among the collinear ones that were tried, and on the one state of the open shells that they started from. Any temperature is for classical spins with fitted couplings. For an open f shell that isn't half filled, those leave out the shell's large anisotropy, and the temperature is no prediction.

## Thermal expansion and heat capacity of polymorph S651

The phonons here are calculated in the learned interatomic potential that was used for the structure search.

A harmonic crystal doesn't expand. A real one does because its frequencies change with strain, so that straining it can lower the phonons' free energy at the cost of some elastic energy. Two routes are taken. The first expands to first order about the static structure, which gives every direction. The second finds the least of the free energy over several volumes, which also gives the bulk modulus against temperature, but it keeps the static shape of the cell at each volume. Neither includes the change of frequency that the phonons' own amplitudes bring.

### Polymorph S651

The structure (P1, 34 atoms) was taken from DFT and relaxed again in the learned potential, since phonons need a structure at rest in the forces that are used. Its volume went from 17.904 to 17.821 Å³ per atom, a change of −0.5%, and the furthest that an atom moved within the cell was 0.685 Å. The conventional cell is then a = 3.475, b = 6.096 and c = 28.675 Å, with α = 94.1°, β = 90.0° and γ = 90.0°.

The force constants come from moving each of the 34 atoms of the primitive cell by ±0.02 Å along three axes, in a supercell of 2448 atoms whose shortest repeat is 38.0 Å. On a mesh of 20×10×2 wave vectors, which avoids Γ, the frequencies reach 10.10 THz and average 5.54 THz. As interpolated, the lowest is imaginary, at 1.96i THz, and the 0.20% of the modes that are imaginary or under 0.1 THz are left out of every sum.

The softest interpolated modes were calculated again in supercells that hold their wave vectors, which are given in the conventional cell's reciprocal axes.

| q | Atoms in the supercell | Lowest mode as interpolated (THz) | Calculated directly (THz) |
| --- | --- | --- | --- |
| (1/5, −4/15, 4/15) | 510 | 2.01i | 2.00i |
| (−1/8, −1/4, 0) | 272 | 1.63i | 1.70i |

The mesh's modes are spread as follows, per atom of the crystal. Each mode is divided among the elements by their shares of its kinetic energy.

| Frequency (THz) | All | S | V | Fe | Te |
| --- | --- | --- | --- | --- | --- |
| 0.00 to 0.34 | 0.0041 | 0.0001 | 0.0000 | 0.0001 | 0.0039 |
| 0.34 to 0.67 | 0.0132 | 0.0011 | 0.0005 | 0.0012 | 0.0105 |
| 0.67 to 1.01 | 0.0382 | 0.0019 | 0.0011 | 0.0017 | 0.0336 |
| 1.01 to 1.35 | 0.0449 | 0.0035 | 0.0020 | 0.0036 | 0.0357 |
| 1.35 to 1.68 | 0.0707 | 0.0070 | 0.0047 | 0.0072 | 0.0518 |
| 1.68 to 2.02 | 0.0556 | 0.0088 | 0.0060 | 0.0110 | 0.0298 |
| 2.02 to 2.36 | 0.1184 | 0.0236 | 0.0192 | 0.0499 | 0.0257 |
| 2.36 to 2.69 | 0.1803 | 0.0327 | 0.0309 | 0.0869 | 0.0299 |
| 2.69 to 3.03 | 0.1762 | 0.0313 | 0.0337 | 0.0827 | 0.0285 |
| 3.03 to 3.37 | 0.1762 | 0.0302 | 0.0376 | 0.0911 | 0.0173 |
| 3.37 to 3.70 | 0.1847 | 0.0300 | 0.0413 | 0.1011 | 0.0122 |
| 3.70 to 4.04 | 0.1672 | 0.0182 | 0.0274 | 0.1174 | 0.0042 |
| 4.04 to 4.38 | 0.1115 | 0.0164 | 0.0252 | 0.0671 | 0.0027 |
| 4.38 to 4.71 | 0.0765 | 0.0067 | 0.0068 | 0.0605 | 0.0024 |
| 4.71 to 5.05 | 0.0618 | 0.0054 | 0.0020 | 0.0537 | 0.0007 |
| 5.05 to 5.39 | 0.0659 | 0.0025 | 0.0006 | 0.0246 | 0.0381 |
| 5.39 to 5.72 | 0.0435 | 0.0098 | 0.0003 | 0.0135 | 0.0199 |
| 5.72 to 6.06 | 0.0624 | 0.0493 | 0.0003 | 0.0127 | 0.0000 |
| 6.06 to 6.40 | 0.0438 | 0.0360 | 0.0004 | 0.0074 | 0.0000 |
| 6.40 to 6.73 | 0.0591 | 0.0495 | 0.0010 | 0.0086 | 0.0000 |
| 6.73 to 7.07 | 0.0682 | 0.0598 | 0.0016 | 0.0069 | 0.0000 |
| 7.07 to 7.41 | 0.0968 | 0.0830 | 0.0021 | 0.0117 | 0.0000 |
| 7.41 to 7.74 | 0.1282 | 0.1114 | 0.0036 | 0.0132 | 0.0000 |
| 7.74 to 8.08 | 0.1157 | 0.0985 | 0.0051 | 0.0121 | 0.0000 |
| 8.08 to 8.42 | 0.1513 | 0.1260 | 0.0140 | 0.0113 | 0.0000 |
| 8.42 to 8.75 | 0.1793 | 0.1494 | 0.0207 | 0.0092 | 0.0000 |
| 8.75 to 9.09 | 0.1797 | 0.1542 | 0.0192 | 0.0064 | 0.0000 |
| 9.09 to 9.43 | 0.1279 | 0.1136 | 0.0098 | 0.0045 | 0.0000 |
| 9.43 to 9.76 | 0.1397 | 0.1174 | 0.0176 | 0.0047 | 0.0000 |
| 9.76 to 10.10 | 0.0531 | 0.0343 | 0.0184 | 0.0004 | 0.0000 |

#### Heat capacity and entropy

With x = hν/kT, a mode adds k·x²eˣ/(eˣ − 1)² to the heat capacity, k[x/(eˣ − 1) − ln(1 − e⁻ˣ)] to the entropy, and hν/2 + kT ln(1 − e⁻ˣ) to the free energy. These are averaged over the mesh, and given per atom. The mean square frequency is 38.16 THz², which corresponds to a Debye temperature of (h/k)·√(5⟨ν²⟩/3) = 383 K.

| T (K) | Free energy (meV) | Energy (meV) | Entropy (k) | Cv (k) | Cv (J/(g K)) |
| --- | --- | --- | --- | --- | --- |
| 0 | 34.35 | 34.35 | 0.0000 | 0.0000 | 0.0000 |
| 30 | 34.21 | 34.65 | 0.1710 | 0.3696 | 0.0585 |
| 40 | 34.01 | 35.08 | 0.3099 | 0.6073 | 0.0962 |
| 50 | 33.67 | 35.70 | 0.4703 | 0.8364 | 0.1324 |
| 75 | 32.19 | 38.06 | 0.9084 | 1.3428 | 0.2126 |
| 100 | 29.75 | 41.41 | 1.3525 | 1.7457 | 0.2764 |
| 125 | 26.38 | 45.51 | 1.7760 | 2.0452 | 0.3238 |
| 150 | 22.12 | 50.16 | 2.1691 | 2.2612 | 0.3580 |
| 200 | 11.25 | 60.55 | 2.8605 | 2.5307 | 0.4007 |
| 250 | −2.37 | 71.80 | 3.4428 | 2.6797 | 0.4242 |
| 300 | −18.30 | 83.55 | 3.9398 | 2.7684 | 0.4383 |
| 350 | −36.23 | 95.61 | 4.3711 | 2.8249 | 0.4472 |
| 400 | −55.89 | 107.87 | 4.7510 | 2.8628 | 0.4532 |
| 450 | −77.11 | 120.26 | 5.0898 | 2.8894 | 0.4574 |
| 500 | −99.71 | 132.76 | 5.3953 | 2.9087 | 0.4605 |
| 600 | −148.56 | 157.94 | 5.9280 | 2.9343 | 0.4646 |
| 700 | −201.65 | 183.30 | 6.3816 | 2.9499 | 0.4670 |
| 800 | −258.38 | 208.77 | 6.7763 | 2.9602 | 0.4687 |
| 900 | −318.30 | 234.31 | 7.1253 | 2.9672 | 0.4698 |
| 1000 | −381.08 | 259.90 | 7.4383 | 2.9723 | 0.4706 |

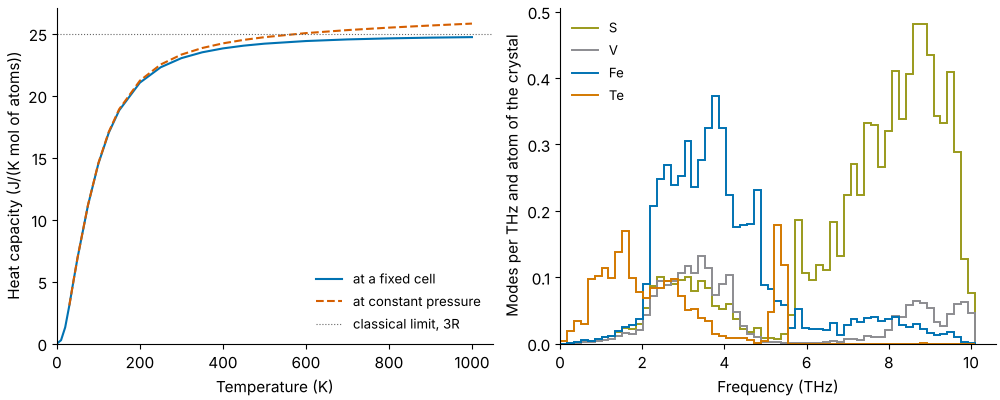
The lattice's heat capacity in S651 (left), and the density of the phonons from which it comes, divided among the elements by their shares of each mode's kinetic energy (right).

#### Stiffness

The cell was strained by ±0.6% in each of the six Voigt directions, with shears as engineering strains, and its atoms were relaxed each time. x, y and z are the Cartesian axes in which the conventional cell's unit vectors are a = (−1.000, 0.000, 0.002), b = (0.000, −1.000, −0.030), c = (0.002, 0.041, 0.999). Stresses are in GPa, and positive in tension.

| Strain | xx | yy | zz | yz | xz | xy | Energy (meV/atom) | Largest shift (Å) |
| --- | --- | --- | --- | --- | --- | --- | --- | --- |
| +xx | 0.497 | 0.173 | 0.162 | 0.002 | −0.001 | 0.000 | 0.169 | 0.017 |
| −xx | −0.519 | −0.167 | −0.165 | −0.002 | 0.001 | 0.000 | 0.174 | 0.017 |
| +yy | 0.172 | 0.649 | 0.164 | 0.011 | 0.000 | 0.000 | 0.220 | 0.019 |
| −yy | −0.168 | −0.674 | −0.167 | −0.011 | 0.000 | 0.000 | 0.226 | 0.019 |
| +zz | 0.156 | 0.157 | 0.643 | −0.012 | 0.001 | 0.000 | 0.219 | 0.024 |
| −zz | −0.172 | −0.174 | −0.679 | 0.012 | −0.001 | 0.000 | 0.227 | 0.021 |
| +yz | 0.001 | 0.009 | −0.019 | 0.035 | 0.000 | 0.000 | 0.012 | 0.054 |
| −yz | −0.001 | −0.015 | 0.006 | −0.035 | 0.000 | 0.000 | 0.012 | 0.054 |
| +xz | −0.002 | −0.002 | −0.002 | 0.000 | 0.022 | 0.005 | 0.007 | 0.057 |
| −xz | 0.000 | −0.002 | −0.005 | 0.000 | −0.022 | −0.005 | 0.007 | 0.058 |
| +xy | −0.001 | −0.003 | 0.000 | 0.000 | 0.005 | 0.162 | 0.057 | 0.003 |
| −xy | −0.001 | −0.003 | 0.000 | 0.000 | −0.005 | −0.162 | 0.056 | 0.003 |

Each column of the stiffness is the difference between two such stresses over 0.012. So C₁₁ = (0.497 − (−0.519))/0.012 = 84.6 GPa. Making the matrix symmetric and giving it the relaxed structure's symmetry changes no entry by more than 0.2 GPa.

| C (GPa) | xx | yy | zz | yz | xz | xy |
| --- | --- | --- | --- | --- | --- | --- |
| xx | 84.6 | 28.3 | 27.3 | 0.2 | −0.1 | 0.0 |
| yy | 28.3 | 110.2 | 27.6 | 1.9 | 0.0 | 0.0 |
| zz | 27.3 | 27.6 | 110.1 | −2.1 | 0.2 | 0.0 |
| yz | 0.2 | 1.9 | −2.1 | 5.8 | 0.0 | −0.1 |
| xz | −0.1 | 0.0 | 0.2 | 0.0 | 3.6 | 0.8 |
| xy | 0.0 | 0.0 | 0.0 | −0.1 | 0.8 | 27.0 |

Its least eigenvalue is 3.6 GPa, so it resists every strain. Its inverse is the compliance S, and one over the sum of S's upper left nine entries is the static bulk modulus under even pressure, 51.6 GPa.

#### Grüneisen parameters

The force constants were calculated again in each of the twelve strained cells. A mode with eigenvector e and angular frequency ω then has γᵢ = −⟨e|∂D/∂εᵢ|e⟩/(2ω²) = −∂ln ω/∂εᵢ, where D is the dynamical matrix, and its volume parameter is the mean of γ along x, y and z. The optical modes at Γ are these. Each tensor is given the relaxed structure's symmetry, since a supercell can have less. Modes within 0.005 THz share their mean. No separate long-range electric term is added to the phonons, so the splitting of longitudinal from transverse optical modes is missing at Γ and rough near it.

| Mode | THz | Mostly | γ xx | γ yy | γ zz | γ volume |
| --- | --- | --- | --- | --- | --- | --- |
| 4 | 0.20 | Te 71% | 9.02 | 17.82 | 17.64 | 14.83 |
| 5 | 0.44 | Te 71% | 2.42 | 8.42 | 13.95 | 8.26 |
| 6 | 0.75 | S 40% | 0.67 | 2.84 | 3.90 | 2.47 |
| 7 | 0.77 | S 43% | 2.74 | 1.66 | 3.23 | 2.54 |
| 8 | 1.07 | Te 100% | 3.46 | −10.16 | −0.35 | −2.35 |
| 9 | 1.15 | Te 93% | 0.04 | −0.81 | −3.32 | −1.36 |
| 10 | 1.28 | Te 65% | 2.74 | 2.04 | 7.87 | 4.21 |
| 11 | 1.46 | Te 100% | −0.95 | −0.45 | −0.27 | −0.55 |
| 12 | 1.51 | S 40% | 2.11 | 2.06 | 3.02 | 2.40 |
| 13 | 1.51 | S 39% | 2.11 | 2.06 | 3.02 | 2.40 |
| 14 | 1.74 | S 40% | 1.46 | 1.83 | 3.32 | 2.20 |
| 15 | 1.80 | Te 100% | 0.81 | −4.41 | −0.62 | −1.41 |
| 16 | 1.97 | Te 99% | −0.05 | 0.20 | 4.47 | 1.54 |
| 17 | 2.18 | Fe 73% | −3.37 | −4.67 | −1.37 | −3.14 |
| 18 | 2.25 | Fe 82% | 0.11 | −2.57 | −0.78 | −1.08 |
| 19 | 2.27 | Fe 49% | 0.89 | 2.41 | 2.45 | 1.92 |
| 20 | 2.31 | Fe 50% | 2.45 | 0.99 | 2.63 | 2.02 |
| 21 | 2.53 | Fe 43% | −2.78 | −3.36 | −0.27 | −2.14 |
| 22 | 2.63 | Fe 70% | 0.78 | −1.58 | −0.52 | −0.44 |
| 23 | 2.75 | Te 80% | 2.24 | 7.36 | −1.07 | 2.84 |
| 24 | 2.76 | S 31% | 1.21 | 2.03 | 1.54 | 1.59 |
| 25 | 2.87 | Fe 49% | 0.99 | −1.64 | −0.28 | −0.31 |
| 26 | 2.94 | Fe 38% | −0.55 | −0.70 | 1.84 | 0.20 |
| 27 | 2.95 | Fe 53% | 0.29 | 1.18 | 1.88 | 1.12 |
| 28 | 3.00 | Fe 88% | −1.48 | 2.80 | −0.85 | 0.16 |
| 29 | 3.01 | Fe 62% | 2.34 | 0.81 | 2.36 | 1.84 |
| 30 | 3.17 | Fe 39% | 1.44 | −1.05 | 0.24 | 0.21 |
| 31 | 3.42 | Fe 71% | 0.28 | 2.41 | 1.87 | 1.52 |
| 32 | 3.46 | Fe 55% | 0.10 | 1.87 | 0.59 | 0.85 |
| 33 | 3.46 | Fe 67% | 0.10 | 1.87 | 0.59 | 0.85 |
| 34 | 3.48 | Fe 47% | 1.43 | −0.30 | 0.75 | 0.63 |
| 35 | 3.53 | Fe 77% | 2.53 | 0.76 | 2.35 | 1.88 |
| 36 | 3.54 | Fe 74% | 1.18 | 2.50 | −0.19 | 1.16 |
| 37 | 3.75 | Fe 63% | 0.19 | 2.09 | 0.82 | 1.03 |
| 38 | 3.77 | Fe 84% | 0.52 | 3.08 | 0.56 | 1.39 |
| 39 | 3.79 | Fe 67% | 1.74 | 0.16 | 1.23 | 1.04 |
| 40 | 3.82 | Fe 66% | 0.78 | 1.16 | 1.16 | 1.03 |
| 41 | 3.89 | Fe 81% | 0.77 | 2.43 | 0.28 | 1.16 |
| 42 | 3.89 | Fe 47% | 0.92 | 2.70 | 1.24 | 1.62 |
| 43 | 3.91 | Fe 94% | 2.14 | 0.37 | 1.90 | 1.47 |
| 44 | 3.97 | Fe 45% | 0.72 | 2.91 | 1.55 | 1.73 |
| 45 | 4.04 | Fe 91% | 1.71 | 0.28 | 1.55 | 1.18 |
| 46 | 4.12 | Te 95% | 0.70 | 4.26 | −2.07 | 0.97 |
| 47 | 4.20 | Fe 52% | −0.73 | −0.18 | 0.36 | −0.18 |
| 48 | 4.70 | Fe 68% | 1.06 | 1.18 | 0.14 | 0.79 |
| 49 | 4.79 | Fe 68% | −0.67 | 0.05 | 0.54 | −0.03 |
| 50 | 5.16 | Te 97% | −1.05 | −0.27 | 1.59 | 0.09 |
| 51 | 5.27 | Te 98% | −1.25 | −0.36 | 1.20 | −0.14 |
| 52 | 5.42 | S 77% | 0.33 | 3.51 | 2.79 | 2.21 |
| 53 | 5.57 | Fe 89% | 0.06 | −0.28 | 0.28 | 0.02 |
| 54 | 5.58 | Fe 81% | 0.85 | 1.17 | 0.00 | 0.68 |
| 55 | 5.59 | S 77% | 2.87 | 0.66 | 2.77 | 2.10 |
| 56 | 5.89 | S 79% | 1.74 | 1.07 | 2.70 | 1.84 |
| 57 | 6.06 | S 93% | 2.33 | 2.38 | 1.52 | 2.08 |
| 58 | 6.13 | Fe 92% | 0.91 | 1.37 | −0.23 | 0.68 |
| 59 | 6.48 | S 65% | 2.15 | 1.68 | 1.10 | 1.65 |
| 60 | 6.56 | S 82% | 2.13 | 0.82 | 2.25 | 1.74 |
| 61 | 6.87 | S 95% | 1.77 | 1.79 | 1.20 | 1.59 |
| 62 | 6.99 | S 85% | 1.89 | 1.03 | 1.97 | 1.63 |
| 63 | 7.03 | S 87% | 0.77 | 1.51 | 1.74 | 1.34 |
| 64 | 7.11 | S 88% | 1.52 | 0.83 | 1.82 | 1.39 |
| 65 | 7.17 | S 81% | 0.94 | 1.59 | 1.70 | 1.41 |
| 66 | 7.19 | S 89% | 1.58 | 1.15 | 1.35 | 1.36 |
| 67 | 7.26 | S 74% | 0.94 | 1.85 | 1.46 | 1.42 |
| 68 | 7.27 | S 87% | 1.66 | 1.21 | 1.66 | 1.51 |
| 69 | 7.34 | S 74% | 1.59 | 1.15 | 0.82 | 1.19 |
| 70 | 7.36 | S 75% | 1.85 | 0.90 | 1.60 | 1.45 |
| 71 | 7.38 | S 81% | 1.66 | 1.05 | 1.27 | 1.33 |
| 72 | 7.50 | S 88% | 0.76 | 1.46 | 1.66 | 1.29 |
| 73 | 7.51 | S 87% | 0.92 | 1.32 | 1.67 | 1.30 |
| 74 | 7.55 | S 86% | 1.45 | 0.65 | 1.48 | 1.19 |
| 75 | 7.55 | S 86% | 1.44 | 0.68 | 1.49 | 1.20 |
| 76 | 7.70 | S 88% | 1.28 | 1.22 | 1.34 | 1.28 |
| 77 | 7.82 | S 84% | 1.31 | 1.00 | 1.19 | 1.17 |
| 78 | 7.92 | S 83% | 1.32 | 0.72 | 1.16 | 1.06 |
| 79 | 8.09 | S 82% | 1.00 | 0.98 | 1.23 | 1.07 |
| 80 | 8.21 | S 82% | 1.15 | 0.99 | 0.73 | 0.96 |
| 81 | 8.31 | S 80% | 0.92 | 0.95 | 1.23 | 1.03 |
| 82 | 8.64 | S 71% | 0.54 | 0.69 | 0.81 | 0.68 |
| 83 | 8.67 | S 73% | 0.59 | 0.70 | 0.90 | 0.73 |
| 84 | 8.78 | S 80% | −0.07 | 0.24 | −0.20 | −0.01 |
| 85 | 8.78 | S 80% | −0.07 | 0.24 | −0.20 | −0.01 |
| 86 | 8.84 | S 85% | 0.68 | 0.44 | 0.54 | 0.55 |
| 87 | 8.88 | S 65% | 0.02 | 0.68 | 0.24 | 0.31 |
| 88 | 8.95 | S 70% | 0.02 | 0.89 | 0.43 | 0.44 |
| 89 | 8.99 | S 90% | 0.43 | 1.82 | 0.80 | 1.01 |
| 90 | 9.12 | S 59% | 0.21 | 0.56 | 0.86 | 0.54 |
| 91 | 9.12 | S 58% | 0.21 | 0.56 | 0.86 | 0.54 |
| 92 | 9.17 | S 95% | 0.82 | 0.89 | 0.82 | 0.85 |
| 93 | 9.20 | S 97% | 0.77 | 0.81 | 0.85 | 0.81 |
| 94 | 9.44 | S 72% | 1.30 | 0.44 | 0.46 | 0.73 |
| 95 | 9.46 | S 86% | 0.87 | 1.19 | 0.64 | 0.90 |
| 96 | 9.56 | S 86% | 0.91 | 1.06 | 0.74 | 0.90 |
| 97 | 9.59 | S 84% | 0.92 | 0.93 | 0.75 | 0.87 |
| 98 | 9.63 | S 95% | 0.66 | 1.56 | 0.86 | 1.03 |
| 99 | 9.67 | S 86% | 0.87 | 1.59 | 0.75 | 1.07 |
| 100 | 9.71 | S 85% | 0.85 | 1.20 | 0.64 | 0.90 |
| 101 | 9.83 | S 61% | 1.57 | 1.49 | 0.92 | 1.33 |
| 102 | 9.91 | S 59% | 1.80 | 1.75 | 0.82 | 1.46 |

Over the whole mesh, with the branches numbered by frequency at each wave vector:

| Branch | Range (THz) | Mean γ | Its standard deviation | Heat capacity at 300 K (k) | Mostly |
| --- | --- | --- | --- | --- | --- |
| 1 | 1.96i to 1.62 | 7.40 | 43.52 | 0.799 | Te 98% |
| 2 | 0.32 to 1.94 | 4.99 | 3.56 | 0.998 | Te 93% |
| 3 | 0.36 to 2.00 | 3.90 | 3.36 | 0.997 | Te 92% |
| 4 | 0.46 to 2.13 | 2.39 | 2.20 | 0.996 | Te 87% |
| 5 | 0.56 to 2.32 | 1.02 | 1.68 | 0.995 | Te 81% |
| 6 | 0.83 to 2.39 | 1.00 | 1.78 | 0.994 | Te 70% |
| 7 | 0.88 to 2.46 | −0.03 | 1.58 | 0.992 | Fe 37% |
| 8 | 1.05 to 2.49 | −0.41 | 1.51 | 0.991 | Fe 44% |
| 9 | 1.10 to 2.53 | −0.57 | 1.32 | 0.991 | Fe 41% |
| 10 | 1.20 to 2.56 | −0.18 | 1.33 | 0.990 | Fe 35% |
| 11 | 1.42 to 2.61 | −0.38 | 1.11 | 0.990 | Fe 39% |
| 12 | 1.49 to 2.68 | −0.07 | 1.30 | 0.989 | Fe 43% |
| 13 | 1.54 to 2.72 | 0.12 | 1.36 | 0.988 | Fe 43% |
| 14 | 1.70 to 2.73 | 0.15 | 1.38 | 0.988 | Fe 37% |
| 15 | 1.91 to 2.82 | 0.02 | 1.15 | 0.987 | Fe 44% |
| 16 | 1.98 to 2.85 | −0.21 | 1.12 | 0.986 | Fe 44% |
| 17 | 2.18 to 2.91 | −0.14 | 1.49 | 0.986 | Fe 47% |
| 18 | 2.23 to 2.98 | −0.10 | 1.20 | 0.985 | Fe 47% |
| 19 | 2.27 to 3.07 | 0.04 | 1.09 | 0.985 | Fe 49% |
| 20 | 2.31 to 3.08 | 0.12 | 0.84 | 0.984 | Fe 49% |
| 21 | 2.50 to 3.13 | 0.13 | 0.88 | 0.983 | Fe 49% |
| 22 | 2.53 to 3.18 | 0.38 | 0.71 | 0.983 | Fe 49% |
| 23 | 2.56 to 3.22 | 0.42 | 0.62 | 0.982 | Fe 51% |
| 24 | 2.72 to 3.24 | 0.40 | 0.73 | 0.981 | Fe 50% |
| 25 | 2.77 to 3.30 | 0.38 | 0.53 | 0.980 | Fe 54% |
| 26 | 2.82 to 3.39 | 0.52 | 0.41 | 0.980 | Fe 52% |
| 27 | 2.87 to 3.45 | 0.74 | 0.45 | 0.979 | Fe 49% |
| 28 | 2.93 to 3.52 | 0.87 | 0.53 | 0.978 | Fe 51% |
| 29 | 2.97 to 3.54 | 0.79 | 0.40 | 0.978 | Fe 52% |
| 30 | 3.03 to 3.58 | 0.92 | 0.45 | 0.977 | Fe 47% |
| 31 | 3.09 to 3.63 | 1.01 | 0.34 | 0.976 | Fe 48% |
| 32 | 3.13 to 3.64 | 1.15 | 0.35 | 0.975 | Fe 49% |
| 33 | 3.20 to 3.67 | 1.14 | 0.32 | 0.975 | Fe 53% |
| 34 | 3.32 to 3.74 | 1.11 | 0.41 | 0.974 | Fe 55% |
| 35 | 3.35 to 3.81 | 1.20 | 0.34 | 0.973 | Fe 58% |
| 36 | 3.37 to 3.89 | 1.21 | 0.37 | 0.972 | Fe 59% |
| 37 | 3.53 to 3.93 | 1.18 | 0.33 | 0.971 | Fe 68% |
| 38 | 3.63 to 4.08 | 1.10 | 0.28 | 0.970 | Fe 73% |
| 39 | 3.69 to 4.09 | 1.14 | 0.27 | 0.969 | Fe 67% |
| 40 | 3.74 to 4.19 | 1.12 | 0.35 | 0.968 | Fe 70% |
| 41 | 3.80 to 4.22 | 1.06 | 0.40 | 0.967 | Fe 69% |
| 42 | 3.85 to 4.26 | 0.97 | 0.34 | 0.966 | Fe 68% |
| 43 | 3.90 to 4.29 | 0.94 | 0.41 | 0.965 | Fe 62% |
| 44 | 3.93 to 4.40 | 0.82 | 0.40 | 0.964 | Fe 59% |
| 45 | 3.97 to 4.46 | 0.71 | 0.36 | 0.963 | Fe 66% |
| 46 | 4.04 to 4.49 | 0.83 | 0.38 | 0.962 | Fe 67% |
| 47 | 4.22 to 4.56 | 0.23 | 0.28 | 0.959 | Fe 72% |
| 48 | 4.26 to 4.71 | 0.56 | 0.41 | 0.956 | Fe 81% |
| 49 | 4.59 to 4.86 | 0.20 | 0.29 | 0.953 | Fe 85% |
| 50 | 4.60 to 5.20 | 0.24 | 0.26 | 0.950 | Fe 75% |
| 51 | 4.66 to 5.35 | 0.29 | 0.40 | 0.947 | Fe 72% |
| 52 | 4.75 to 5.47 | 0.40 | 0.48 | 0.945 | Fe 65% |
| 53 | 5.17 to 5.55 | 0.16 | 0.30 | 0.941 | Te 69% |
| 54 | 5.28 to 5.66 | 0.31 | 0.66 | 0.938 | Te 69% |
| 55 | 5.62 to 5.86 | 1.91 | 0.35 | 0.932 | S 76% |
| 56 | 5.75 to 6.02 | 2.05 | 0.20 | 0.929 | S 83% |
| 57 | 5.95 to 6.43 | 1.84 | 0.26 | 0.923 | S 79% |
| 58 | 6.05 to 6.49 | 1.86 | 0.19 | 0.919 | S 85% |
| 59 | 6.36 to 6.68 | 1.72 | 0.10 | 0.914 | S 80% |
| 60 | 6.56 to 6.78 | 1.80 | 0.11 | 0.910 | S 86% |
| 61 | 6.72 to 6.99 | 1.52 | 0.09 | 0.905 | S 89% |
| 62 | 6.86 to 7.06 | 1.54 | 0.12 | 0.902 | S 86% |
| 63 | 6.94 to 7.25 | 1.46 | 0.11 | 0.899 | S 86% |
| 64 | 7.08 to 7.45 | 1.50 | 0.16 | 0.896 | S 86% |
| 65 | 7.16 to 7.49 | 1.39 | 0.12 | 0.893 | S 88% |
| 66 | 7.20 to 7.55 | 1.32 | 0.17 | 0.891 | S 88% |
| 67 | 7.25 to 7.67 | 1.31 | 0.10 | 0.888 | S 86% |
| 68 | 7.27 to 7.74 | 1.31 | 0.13 | 0.886 | S 86% |
| 69 | 7.34 to 7.93 | 1.28 | 0.07 | 0.884 | S 86% |
| 70 | 7.39 to 8.04 | 1.27 | 0.10 | 0.881 | S 86% |
| 71 | 7.41 to 8.13 | 1.16 | 0.12 | 0.878 | S 85% |
| 72 | 7.52 to 8.17 | 1.13 | 0.15 | 0.876 | S 84% |
| 73 | 7.53 to 8.21 | 1.10 | 0.20 | 0.874 | S 84% |
| 74 | 7.57 to 8.25 | 1.04 | 0.18 | 0.872 | S 84% |
| 75 | 7.58 to 8.33 | 0.99 | 0.20 | 0.871 | S 84% |
| 76 | 7.70 to 8.38 | 0.96 | 0.20 | 0.869 | S 84% |
| 77 | 7.82 to 8.43 | 0.89 | 0.16 | 0.867 | S 84% |
| 78 | 7.93 to 8.49 | 0.89 | 0.16 | 0.865 | S 84% |
| 79 | 8.07 to 8.61 | 0.80 | 0.15 | 0.863 | S 84% |
| 80 | 8.18 to 8.63 | 0.85 | 0.12 | 0.861 | S 84% |
| 81 | 8.24 to 8.80 | 0.83 | 0.14 | 0.859 | S 83% |
| 82 | 8.39 to 8.82 | 0.75 | 0.14 | 0.856 | S 82% |
| 83 | 8.42 to 8.93 | 0.73 | 0.12 | 0.855 | S 83% |
| 84 | 8.48 to 8.96 | 0.65 | 0.17 | 0.853 | S 84% |
| 85 | 8.52 to 9.07 | 0.67 | 0.23 | 0.852 | S 85% |
| 86 | 8.59 to 9.09 | 0.75 | 0.13 | 0.851 | S 86% |
| 87 | 8.63 to 9.12 | 0.70 | 0.16 | 0.849 | S 84% |
| 88 | 8.65 to 9.14 | 0.73 | 0.13 | 0.848 | S 85% |
| 89 | 8.71 to 9.22 | 0.73 | 0.12 | 0.845 | S 85% |
| 90 | 8.80 to 9.31 | 0.72 | 0.07 | 0.843 | S 83% |
| 91 | 8.86 to 9.54 | 0.80 | 0.11 | 0.841 | S 85% |
| 92 | 8.90 to 9.57 | 0.90 | 0.10 | 0.839 | S 89% |
| 93 | 8.93 to 9.59 | 0.91 | 0.10 | 0.838 | S 90% |
| 94 | 8.94 to 9.62 | 0.96 | 0.09 | 0.835 | S 89% |
| 95 | 8.97 to 9.65 | 1.02 | 0.07 | 0.833 | S 89% |
| 96 | 9.00 to 9.67 | 1.00 | 0.06 | 0.832 | S 89% |
| 97 | 9.06 to 9.70 | 1.02 | 0.06 | 0.830 | S 90% |
| 98 | 9.11 to 9.71 | 0.99 | 0.05 | 0.829 | S 91% |
| 99 | 9.47 to 9.77 | 0.81 | 0.21 | 0.825 | S 79% |
| 100 | 9.50 to 9.84 | 0.82 | 0.18 | 0.823 | S 76% |
| 101 | 9.63 to 10.00 | 0.92 | 0.12 | 0.817 | S 66% |
| 102 | 9.64 to 10.10 | 0.92 | 0.15 | 0.814 | S 66% |

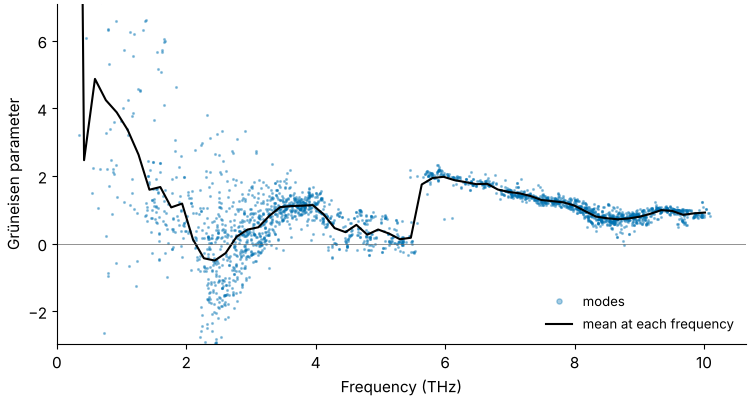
The volume Grüneisen parameters of 2,500 modes of S651 picked at random from the mesh, of which 27 lie outside the plot. A positive one softens as the crystal swells. Modes with a negative one hold 12.8% of the heat capacity at 300 K.

#### Expansion to first order

Warming at a fixed cell builds up a thermal pressure, positive in compression, whose slope with temperature is Σ c·γᵢ/V over the modes, where c is a mode's heat capacity. Letting the cell yield turns that into α = S·Σ c·γ/V. At 300 K, Cv = 2.7684 k per atom and V = 17.821 Å³ per atom, so Cv/V = 2.1448 MPa/K.

| Direction | γ, weighted by heat capacity | Thermal pressure's slope (MPa/K) | α (10⁻⁶/K) |
| --- | --- | --- | --- |
| xx | 1.136 | 2.436 | 23.04 |
| yy | 0.935 | 2.005 | 10.61 |
| zz | 0.783 | 1.680 | 6.83 |
| yz | −0.002 | −0.005 | −2.86 |
| xz | −0.001 | −0.002 | −0.08 |
| xy | 0.000 | 0.000 | 0.00 |

The first three add up to a volume coefficient of 40.5×10⁻⁶/K, and the shears are engineering strains. The tensor's principal values are 6.4, 11.1, 23.0×10⁻⁶/K. Zero-point motion alone swells the static cell by 0.56% in volume. The heat capacity at constant pressure adds T·V·α·C·α, which is 0.0344 k per atom at 300 K.

| T (K) | γ = αBV/Cv | α along a (10⁻⁶/K) | along b | along c | α volume | Volume over the static one (%) | Cp (J/(K mol of atoms)) |
| --- | --- | --- | --- | --- | --- | --- | --- |
| 30 | 1.744 | 10.35 | 0.23 | −1.00 | 9.67 | 0.571 | 3.076 |
| 40 | 1.316 | 11.82 | 0.92 | −0.87 | 11.99 | 0.581 | 5.055 |
| 50 | 1.147 | 12.86 | 1.81 | −0.44 | 14.39 | 0.595 | 6.963 |
| 75 | 1.019 | 15.15 | 4.06 | 1.15 | 20.54 | 0.638 | 11.186 |
| 100 | 0.992 | 17.21 | 5.91 | 2.68 | 25.98 | 0.697 | 14.557 |
| 125 | 0.983 | 18.85 | 7.27 | 3.86 | 30.17 | 0.767 | 17.074 |
| 150 | 0.980 | 20.08 | 8.25 | 4.72 | 33.24 | 0.847 | 18.899 |
| 200 | 0.977 | 21.64 | 9.46 | 5.78 | 37.08 | 1.023 | 21.203 |
| 250 | 0.975 | 22.52 | 10.13 | 6.37 | 39.22 | 1.215 | 22.505 |
| 300 | 0.975 | 23.04 | 10.52 | 6.72 | 40.49 | 1.414 | 23.304 |
| 350 | 0.974 | 23.38 | 10.77 | 6.94 | 41.30 | 1.619 | 23.834 |
| 400 | 0.974 | 23.61 | 10.94 | 7.09 | 41.84 | 1.827 | 24.209 |
| 450 | 0.974 | 23.77 | 11.06 | 7.20 | 42.22 | 2.037 | 24.489 |
| 500 | 0.974 | 23.88 | 11.14 | 7.27 | 42.50 | 2.249 | 24.708 |
| 600 | 0.974 | 24.04 | 11.26 | 7.37 | 42.87 | 2.676 | 25.036 |
| 700 | 0.974 | 24.13 | 11.32 | 7.43 | 43.09 | 3.106 | 25.280 |
| 800 | 0.974 | 24.19 | 11.37 | 7.47 | 43.24 | 3.537 | 25.478 |
| 900 | 0.974 | 24.23 | 11.40 | 7.50 | 43.34 | 3.970 | 25.649 |
| 1000 | 0.974 | 24.26 | 11.42 | 7.52 | 43.41 | 4.404 | 25.804 |

Under 30 K the mesh is too coarse for the few modes that count.

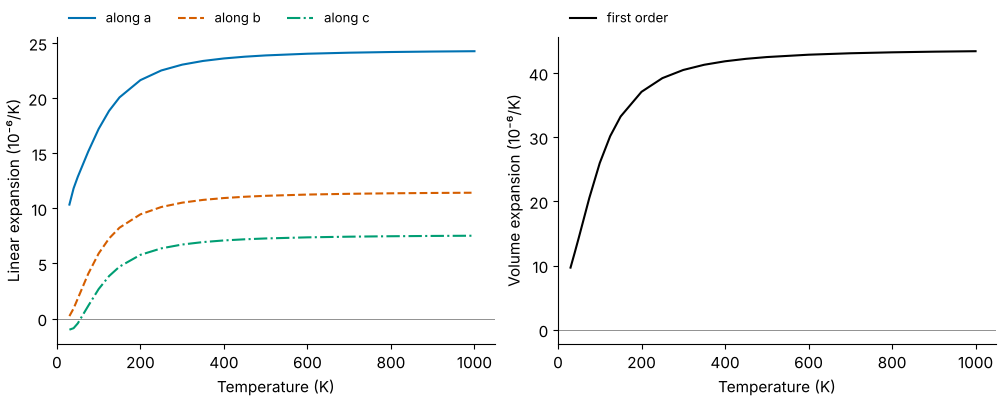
The coefficients of thermal expansion of S651, along the conventional cell's axes to first order (left) and of its volume (right).

#### The quasi-harmonic approximation over volume

At each of these volumes the cell's shape and the atoms were relaxed in the static potential, and the phonons were calculated again. Energies are in meV per atom, the static one being measured from the static minimum.

| Change (%) | Volume (Å³/atom) | Static energy | Static pressure (GPa) | Lowest mode (THz) | Mean (THz) | Phonons' free energy at 0 K | 300 K | 600 K | 900 K | In the fit |
| --- | --- | --- | --- | --- | --- | --- | --- | --- | --- | --- |
| −3.5 | 17.197 | 3.61 | 1.852 | 1.69i | 5.715 | 35.46 | −15.80 | −143.92 | −311.47 | no |
| −2.0 | 17.464 | 1.18 | 1.070 | 1.83i | 5.618 | 34.86 | −17.27 | −146.67 | −315.52 | no |
| −1.0 | 17.643 | 0.29 | 0.527 | 1.89i | 5.590 | 34.69 | −17.36 | −146.78 | −315.66 | no |
| 0.0 | 17.821 | 0.00 | 0.000 | 1.96i | 5.535 | 34.35 | −18.30 | −148.56 | −318.31 | no |
| 1.0 | 17.999 | 0.28 | −0.504 | 1.98i | 5.483 | 34.02 | −19.09 | −150.02 | −320.46 | no |
| 2.0 | 18.177 | 1.11 | −0.982 | 1.97i | 5.438 | 33.75 | −19.59 | −150.98 | −321.89 | no |
| 3.5 | 18.444 | 3.31 | −1.646 | 1.97i | 5.378 | 33.37 | −20.30 | −152.37 | −324.01 | no |
| 5.0 | 18.712 | 6.56 | −2.228 | 1.94i | 5.317 | 32.99 | −21.19 | −154.02 | −326.43 | no |
| 7.0 | 19.068 | 12.22 | −2.819 | 1.83i | 5.250 | 32.58 | −22.27 | −156.06 | −329.44 | no |
| 9.5 | 19.514 | 20.44 | −3.044 | 1.40i | 5.215 | 32.36 | −23.13 | −157.72 | −331.92 | no |

Modes that are imaginary or under 0.1 THz are left out of the sums, and take their entropy with them. So the fit uses the longest run of volumes round the static one in which a real lowest mode keeps a third of its frequency, the share that is left out changes by under 0.05%, the cell relaxed, and the results lie on smooth curves.

Fewer than five volumes remain, or the least free energy lies outside them even at 0 K, so this route gives no value.

#### Error bars

The first-order calculation was repeated with a supercell of 1088 atoms, a mesh of 14×8×2 and strains of ±1.0%. Its lowest mode is 1.51i THz. At 300 K the two runs give the following.

| Run | α along a (10⁻⁶/K) | along b | along c | α volume | γ = αBV/Cv | Static B (GPa) | Cp (J/(K mol of atoms)) | Entropy (J/(K mol of atoms)) |
| --- | --- | --- | --- | --- | --- | --- | --- | --- |
| Main | 23.04 | 10.52 | 6.72 | 40.49 | 0.97 | 51.64 | 23.30 | 32.76 |
| Repeated | 9.48 | 8.78 | 9.44 | 28.06 | 0.68 | 51.61 | 23.15 | 32.74 |

| Value | Source | Arithmetic | Change |
| --- | --- | --- | --- |
| Volume expansion, first order (10⁻⁶/K) | supercell, mesh and strain | 28.06 − 40.49 | −12.43 |
| Grüneisen parameter, αBV/Cv | supercell, mesh and strain | 0.68 − 0.97 | −0.29 |
| Cp (J/(K mol of atoms)) | supercell, mesh and strain | 23.15 − 23.30 | −0.15 |
| Cp (J/(K mol of atoms)) | the expansion's bar | 2 × 12.43/40.49 × 0.29, which is Cp − Cv | 0.18 |
| Vibrational entropy (J/(K mol of atoms)) | supercell, mesh and strain | 32.74 − 32.76 | −0.02 |
| Static bulk modulus (GPa) | supercell, mesh and strain | 51.61 − 51.64 | −0.03 |

A value's bar is the root of the sum of the squares of its changes, and at least one in the last place that is printed.

### The polymorph's values

| At 300 K | Value | Error bar | The bar covers |
| --- | --- | --- | --- |
| Volume expansion, first order (10⁻⁶/K) | 40.5 | ±12.4 | supercell, mesh and strain |
| Grüneisen parameter, αBV/Cv | 0.97 | ±0.29 | supercell, mesh and strain |
| Cp (J/(K mol of atoms)) | 23.30 | ±0.23 | supercell, mesh and strain; the expansion's bar |
| Vibrational entropy (J/(K mol of atoms)) | 32.76 | ±0.02 | supercell, mesh and strain |
| Static bulk modulus (GPa) | 51.6 | ±0.1 | supercell, mesh and strain |
| Cp (J/(g K)) | 0.444 | ±0.004 | supercell, mesh and strain; the expansion's bar |
| Debye temperature of the hot limit, from the mean square frequency (K) | 383 | not calculated | nothing |

The linear expansion of S651 at 300 K, to first order and in 10⁻⁶/K, is:

| Run | Along a | Along b | Along c | Least principal value | Middle | Greatest |
| --- | --- | --- | --- | --- | --- | --- |
| Main | 23.0 | 10.5 | 6.7 | 6.4 | 11.1 | 23.0 |
| Repeated with other settings | 9.5 | 8.8 | 9.4 | 6.8 | 9.5 | 11.8 |

As a test, six supercells were drawn from the harmonic phonons' own distribution of displacements, with zero-point motion. This is the rms force that the harmonic constants miss in them, as a share of the whole, at the first of 100, 300 and 600 K where it passes 40%. The test's supercell is smaller than the phonons', and has harmonic constants of its own. A large share need not shift an element's mean frequency much.

| T (K) | All atoms of S651 | S | V | Fe | Te |
| --- | --- | --- | --- | --- | --- |
| 300 | 33% | 29% | 31% | 37% | 46% |
| 600 | 44% | 39% | 42% | 46% | 62% |

No bar covers anharmonicity beyond the quasi-harmonic level or the functional's error. The two runs' linear values differ by over half of their range, so the anisotropy isn't resolved. For S651 the route over volume gave too little to compare with, so the expansion's bar lacks the two theories' difference, which may be its largest part. For these phonons DFT's structure of S651 was relaxed afresh in the learned potential, which changed it by −0.5% in volume and up to 0.69 Å in an atom's place. The phonons are those of the result, which can differ from the search's structure too. With the force constants interpolated between the supercell's own wave vectors, S651 has imaginary modes down to 2.01i THz, which are left out of any sum that meets them. At q = (1/5, −4/15, 4/15) in the conventional cell's reciprocal axes, interpolation gives 2.01i THz, and a supercell that holds that wave vector gives 2.00i THz. So the structure may distort when cold, and values that hang on the lowest modes are unsure. The potential has no spins, so magnetic order, its heat capacity and its coupling to the lattice are left out. In S651 44% of the rms force at 600 K isn't harmonic, so its values at that temperature and above are rough. For Te in S651 46% of the rms force isn't harmonic at 300 K, so that element's motion is rough from there. No separate long-range electric term is added to the phonons, so the splitting of longitudinal from transverse optical modes is missing at Γ and rough near it. Values above room temperature assume that the phase survives. The electrons' heat capacity is left out.

Relaxed in the learned potential, S651 has the same structure as S693 and S604, with no atom over 0.01 Å from its counterpart. So these values are that one structure's, and can't tell those polymorphs apart.

## Inelastic neutron scattering of polymorph S651

The phonons here are calculated in the learned interatomic potential that was used for the structure search.

A neutron that creates a phonon loses that phonon's energy, so the scattering at each momentum transfer Q maps the spectrum. For one mode of angular frequency ω and eigenvector e, the strength is |Σ b·exp(−Q·U·Q/2)·(Q·e)/√m|²·(n + 1)·ħ/(2ω). Σ runs over the primitive cell's N atoms, b is the natural element's coherent scattering length in pymatgen's table, U the atom's mean square displacement, m its mass and n the mode's occupation. The dynamical matrix is taken at Q with the atoms' positions in its phases, so e already holds the phase factor through which the atoms interfere. S(Q, E) is the sum of the strengths in an energy bin, averaged over the directions of Q, and divided by N and by the bin's width. Modes under 0.1 THz are left out.

### Polymorph S651

The phonons are the learned potential's, from a supercell of 2448 atoms. In each of 40 shells of Q, 0.25 1/Å thick, 100 vectors were drawn at random. The table gives S(Q, E) in thousandths of fm² per meV and atom, averaged over ranges of Q in 1/Å. Empty rows are skipped. Below the optical modes the scattering comes from few of the vectors, and is the least sure. Warming fills the low modes, but its thermal factor also weakens every one-phonon line, so the warm spectrum can lie under the cold one at high energies.

| Energy (meV) | 20 K, Q 0 to 2 | 20 K, Q 2 to 4 | 20 K, Q 4 to 6 | 20 K, Q 6 to 8 | 20 K, Q 8 to 10 | 300 K, Q 2 to 10 |
| --- | --- | --- | --- | --- | --- | --- |
| 0.0 to 1.1 | 1.9 | 15.9 | 80.0 | 88.8 | 98.9 | 245.5 |
| 1.1 to 2.2 | 1.4 | 15.7 | 55.7 | 92.5 | 66.8 | 221.0 |
| 2.2 to 3.3 | 1.2 | 13.5 | 31.0 | 75.2 | 98.2 | 154.7 |
| 3.3 to 4.3 | 2.1 | 20.0 | 47.5 | 103.4 | 128.3 | 168.5 |
| 4.3 to 5.4 | 1.9 | 15.0 | 44.3 | 62.7 | 85.4 | 120.2 |
| 5.4 to 6.5 | 2.0 | 20.0 | 62.3 | 98.8 | 145.5 | 169.2 |
| 6.5 to 7.6 | 1.3 | 17.5 | 49.9 | 75.5 | 113.5 | 127.6 |
| 7.6 to 8.7 | 2.2 | 21.0 | 53.4 | 87.0 | 130.1 | 146.5 |
| 8.7 to 9.8 | 5.5 | 55.4 | 137.0 | 228.8 | 363.9 | 384.7 |
| 9.8 to 10.9 | 7.7 | 71.2 | 177.9 | 301.3 | 467.5 | 461.1 |
| 10.9 to 11.9 | 6.6 | 60.4 | 147.8 | 267.8 | 402.3 | 366.2 |
| 11.9 to 13.0 | 6.6 | 63.1 | 167.6 | 284.6 | 428.6 | 371.4 |
| 13.0 to 14.1 | 4.8 | 49.3 | 135.5 | 236.7 | 340.1 | 282.7 |
| 14.1 to 15.2 | 5.3 | 57.8 | 146.2 | 260.4 | 409.0 | 307.0 |
| 15.2 to 16.3 | 5.8 | 62.6 | 161.3 | 305.0 | 419.8 | 319.8 |
| 16.3 to 17.4 | 4.9 | 39.2 | 99.8 | 170.6 | 268.4 | 186.3 |
| 17.4 to 18.5 | 3.6 | 23.8 | 58.7 | 111.8 | 175.0 | 113.0 |
| 18.5 to 19.5 | 3.7 | 26.3 | 58.7 | 117.2 | 164.3 | 108.8 |
| 19.5 to 20.6 | 3.8 | 23.1 | 53.4 | 108.4 | 167.6 | 99.6 |
| 20.6 to 21.7 | 1.8 | 11.5 | 24.2 | 48.7 | 76.4 | 42.9 |
| 21.7 to 22.8 | 1.9 | 10.7 | 26.8 | 46.1 | 84.4 | 38.6 |
| 22.8 to 23.9 | 0.8 | 5.3 | 10.4 | 22.7 | 42.5 | 20.9 |
| 23.9 to 25.0 | 0.8 | 5.8 | 15.3 | 26.8 | 32.4 | 22.0 |
| 25.0 to 26.1 | 0.6 | 3.5 | 9.1 | 19.0 | 33.1 | 16.6 |
| 26.1 to 27.1 | 0.7 | 3.8 | 10.7 | 21.3 | 27.3 | 16.5 |
| 27.1 to 28.2 | 0.9 | 3.7 | 11.2 | 22.2 | 31.3 | 17.4 |
| 28.2 to 29.3 | 0.8 | 4.3 | 12.9 | 24.5 | 35.3 | 19.5 |
| 29.3 to 30.4 | 1.2 | 5.3 | 16.7 | 29.8 | 47.7 | 24.4 |
| 30.4 to 31.5 | 1.4 | 5.6 | 17.4 | 33.3 | 52.4 | 26.2 |
| 31.5 to 32.6 | 1.6 | 5.0 | 17.3 | 29.8 | 46.8 | 23.4 |
| 32.6 to 33.7 | 1.9 | 5.4 | 17.6 | 33.9 | 49.4 | 24.7 |
| 33.7 to 34.7 | 1.6 | 5.2 | 16.1 | 32.9 | 51.7 | 24.1 |
| 34.7 to 35.8 | 1.5 | 5.8 | 15.5 | 32.2 | 47.2 | 22.9 |
| 35.8 to 36.9 | 1.6 | 6.0 | 14.8 | 30.5 | 48.0 | 22.3 |
| 36.9 to 38.0 | 1.2 | 4.8 | 11.9 | 23.7 | 38.6 | 18.0 |
| 38.0 to 39.1 | 1.0 | 3.6 | 10.3 | 19.9 | 30.3 | 14.6 |
| 39.1 to 40.2 | 1.3 | 3.9 | 12.5 | 22.7 | 33.4 | 16.2 |
| 40.2 to 41.3 | 0.3 | 1.3 | 3.2 | 6.0 | 10.3 | 4.4 |
| 41.3 to 42.3 | 0.0 | 0.3 | 0.7 | 1.2 | 1.9 | 0.8 |

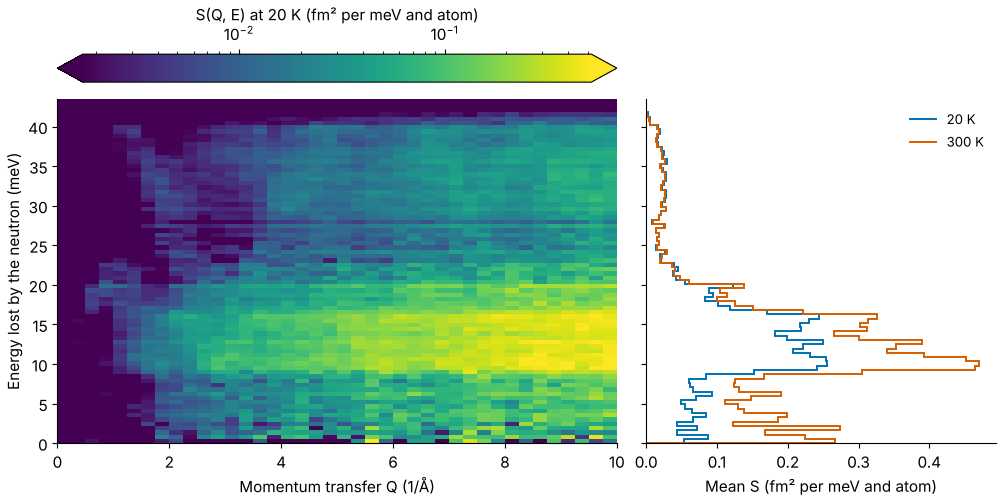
The coherent one-phonon scattering by a powder of S651 at 20 K (left, on a logarithmic scale), and its mean over Q from 2 to 10 1/Å at two temperatures (right). The speckle comes from sampling 100 vectors in each shell of Q.

These are the peaks of the mean spectrum at 20 K. A peak is a bin, 0.54 meV wide, that stands over three combined standard errors above the dip between it and any higher one. The search starts after the first bin that lies wholly above 0.1 THz, and at most the ten highest are listed.

| Energy (meV) | THz | S (fm² per meV and atom) | Standard error of S over ten batches of directions |
| --- | --- | --- | --- |
| 3.5 | 0.85 | 0.0851 | ±0.0056 |
| 6.2 | 1.51 | 0.0931 | ±0.0061 |
| 10.0 | 2.43 | 0.2553 | ±0.0061 |
| 12.8 | 3.09 | 0.2503 | ±0.0063 |
| 16.0 | 3.87 | 0.2447 | ±0.0073 |
| 19.8 | 4.79 | 0.1221 | ±0.0038 |
| 29.6 | 7.15 | 0.0280 | ±0.0011 |
| 31.2 | 7.55 | 0.0279 | ±0.0005 |
| 33.9 | 8.20 | 0.0286 | ±0.0009 |
| 35.6 | 8.60 | 0.0288 | ±0.0008 |

### Limits

As a test, six supercells were drawn from the harmonic phonons' own distribution of displacements, with zero-point motion. This is the rms force that the harmonic constants miss in them, as a share of the whole, at the first of 100, 300 and 600 K where it passes 40%. The test's supercell is smaller than the phonons', and has harmonic constants of its own. A large share need not shift an element's mean frequency much.

| T (K) | All atoms of S651 | S | V | Fe | Te |
| --- | --- | --- | --- | --- | --- |
| 300 | 33% | 29% | 31% | 37% | 46% |
| 600 | 44% | 39% | 42% | 46% | 62% |

The bars cover the sampling alone. Incoherent scattering, absorption, scattering by several phonons and the modes' widths are left out, as is which Q and E an instrument can reach. For these phonons DFT's structure of S651 was relaxed afresh in the learned potential, which changed it by −0.5% in volume and up to 0.69 Å in an atom's place. The phonons are those of the result, which can differ from the search's structure too. With the force constants interpolated between the supercell's own wave vectors, S651 has imaginary modes down to 2.01i THz, which are left out of any sum that meets them. At q = (1/5, −4/15, 4/15) in the conventional cell's reciprocal axes, interpolation gives 2.01i THz, and a supercell that holds that wave vector gives 2.00i THz. So the structure may distort when cold, and values that hang on the lowest modes are unsure. In S651 44% of the rms force at 600 K isn't harmonic, so its values at that temperature and above are rough. For Te in S651 46% of the rms force isn't harmonic at 300 K, so that element's motion is rough from there. No separate long-range electric term is added to the phonons, so the splitting of longitudinal from transverse optical modes is missing at Γ and rough near it. The potential has no spins, and magnetic scattering is left out.

Relaxed in the learned potential, S651 has the same structure as S693 and S604, with no atom over 0.01 Å from its counterpart. So these values are that one structure's, and can't tell those polymorphs apart.

## Powder patterns and thermal motion of polymorph S651

DFT here is VASP in r²SCAN+rVV10.

The phonons here are calculated in the learned interatomic potential that was used for the structure search.

A powder pattern is how a laboratory would recognise the phase. The lines' places follow from the cell by Bragg's law, λ = 2d sin θ, and their strengths from the structure factor F = Σ f·exp(−2π² g·U·g)·exp(2πi g·r), summed over the atoms. Here g is the reciprocal vector of length 1/d, r an atom's place, U its tensor of mean square displacements, and f its scattering strength. For X-rays f starts at the atomic number and falls with sin θ/λ, and for neutrons it's a fixed length, which doesn't grow with the atomic number. Both come from standard tables for neutral, natural atoms. The wavelength is set to λ = 1.5406 Å (copper Kα₁) throughout.

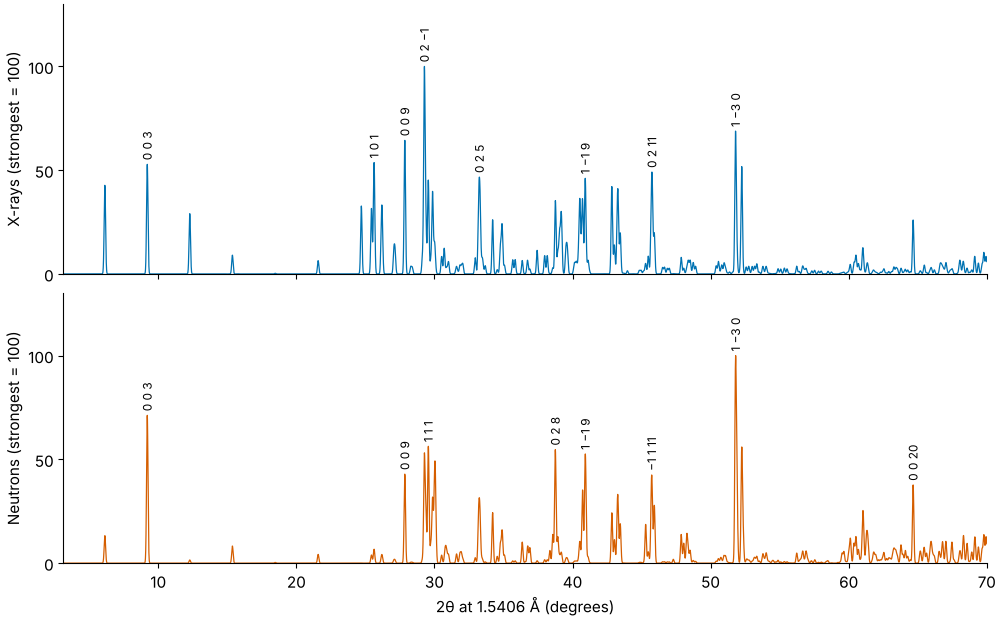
The calculated powder pattern of S651, for X-rays (top) and neutrons (bottom). Lines are given a full width of 0.12°, and some strong peaks are labelled, in the conventional cell of S651, by the reflection that adds the most at their top.

### Polymorph S651

DFT's static cell, in P1, has a = 3.472, b = 6.103 and c = 28.733 Å, with α = 90.6°, β = 90.3° and γ = 90.0°. The thermal strain comes from the learned potential's phonons in twelve strained cells. To first order it is the elastic compliance times Σ E·γ/V, where E is a mode's energy with its zero-point part, γ its Grüneisen tensor and V the volume. At 300 K that gives 0.77%, 0.38% and 0.26% along a, b and c. The cell then has a = 3.499, b = 6.126 and c = 28.807 Å, with α = 90.6°, β = 90.3° and γ = 90.0°, which is 1.4% larger in volume. The fractional coordinates are left as DFT's.

#### Thermal motion

An atom of mass m has U = Σ E·e·e*/(m·ω²), averaged over the mesh's wave vectors and summed over the branches, where E is a mode's energy with its zero-point part and e the atom's part of its eigenvector. These come from the learned potential's harmonic phonons, on a mesh of 20×10×2. A finite mesh misses a little of the longest waves' motion. At 300 K the distinct sites have the following, in Å², with B = 8π²U for the mean.

| Element and Wyckoff letter | x | y | z | Least U | Middle | Greatest | Mean U | B |
| --- | --- | --- | --- | --- | --- | --- | --- | --- |
| S a | 0.3863 | 0.4746 | 0.8490 | 0.0101 | 0.0103 | 0.0104 | 0.0103 | 0.81 |
| S a | 0.8576 | 0.2750 | 0.1495 | 0.0098 | 0.0099 | 0.0107 | 0.0101 | 0.80 |
| S a | 0.8825 | 0.3049 | 0.7539 | 0.0074 | 0.0074 | 0.0080 | 0.0076 | 0.60 |
| S a | 0.3613 | 0.1151 | 0.2474 | 0.0074 | 0.0075 | 0.0078 | 0.0076 | 0.60 |
| S a | 0.3783 | 0.4655 | 0.6527 | 0.0071 | 0.0072 | 0.0089 | 0.0078 | 0.61 |
| S a | 0.8654 | 0.2856 | 0.3475 | 0.0071 | 0.0073 | 0.0090 | 0.0078 | 0.62 |
| S a | 0.3741 | 0.7949 | 0.5509 | 0.0081 | 0.0084 | 0.0092 | 0.0086 | 0.68 |
| S a | 0.8698 | 0.6242 | 0.4492 | 0.0071 | 0.0072 | 0.0088 | 0.0077 | 0.61 |
| S a | 0.8862 | 0.9764 | 0.8514 | 0.0098 | 0.0098 | 0.0107 | 0.0101 | 0.80 |
| S a | 0.3577 | 0.7745 | 0.1517 | 0.0101 | 0.0104 | 0.0105 | 0.0103 | 0.81 |
| S a | 0.3825 | 0.8053 | 0.7533 | 0.0074 | 0.0075 | 0.0078 | 0.0075 | 0.60 |
| S a | 0.8615 | 0.6149 | 0.2466 | 0.0074 | 0.0075 | 0.0080 | 0.0076 | 0.60 |
| S a | 0.8783 | 0.9654 | 0.6530 | 0.0071 | 0.0073 | 0.0089 | 0.0078 | 0.61 |
| S a | 0.3655 | 0.7855 | 0.3479 | 0.0071 | 0.0072 | 0.0090 | 0.0078 | 0.62 |
| S a | 0.8741 | 0.2946 | 0.5510 | 0.0081 | 0.0084 | 0.0092 | 0.0086 | 0.68 |
| S a | 0.3698 | 0.1245 | 0.4492 | 0.0071 | 0.0072 | 0.0088 | 0.0077 | 0.61 |
| V a | 0.3845 | 0.1343 | 0.8060 | 0.0098 | 0.0127 | 0.0142 | 0.0123 | 0.97 |
| V a | 0.8592 | 0.9524 | 0.1942 | 0.0097 | 0.0135 | 0.0139 | 0.0124 | 0.98 |
| V a | 0.8847 | 0.6480 | 0.8066 | 0.0096 | 0.0135 | 0.0139 | 0.0123 | 0.97 |
| V a | 0.3595 | 0.4385 | 0.1946 | 0.0099 | 0.0127 | 0.0143 | 0.0123 | 0.97 |
| Fe a | 0.3804 | 0.1374 | 0.7030 | 0.0100 | 0.0121 | 0.0122 | 0.0115 | 0.91 |
| Fe a | 0.8634 | 0.9480 | 0.2979 | 0.0099 | 0.0123 | 0.0129 | 0.0117 | 0.92 |
| Fe a | 0.3762 | 0.1295 | 0.6020 | 0.0108 | 0.0121 | 0.0124 | 0.0118 | 0.93 |
| Fe a | 0.8676 | 0.9556 | 0.3987 | 0.0099 | 0.0118 | 0.0123 | 0.0113 | 0.89 |
| Fe a | 0.8720 | 0.9596 | 0.4999 | 0.0108 | 0.0120 | 0.0125 | 0.0117 | 0.93 |
| Fe a | 0.8805 | 0.6330 | 0.7028 | 0.0100 | 0.0122 | 0.0128 | 0.0117 | 0.92 |
| Fe a | 0.3634 | 0.4526 | 0.2976 | 0.0100 | 0.0122 | 0.0123 | 0.0115 | 0.91 |
| Fe a | 0.8763 | 0.6307 | 0.6018 | 0.0108 | 0.0121 | 0.0126 | 0.0118 | 0.93 |
| Fe a | 0.3676 | 0.4544 | 0.3985 | 0.0099 | 0.0119 | 0.0121 | 0.0113 | 0.89 |
| Fe a | 0.3720 | 0.4594 | 0.4999 | 0.0108 | 0.0120 | 0.0123 | 0.0117 | 0.92 |
| Te a | 0.3777 | 0.2879 | 0.9510 | 0.0131 | 0.0192 | 0.0836 | 0.0387 | 3.05 |
| Te a | 0.3837 | 0.2820 | 0.0462 | 0.0130 | 0.0193 | 0.0829 | 0.0384 | 3.03 |
| Te a | 0.3825 | 0.7799 | 0.0471 | 0.0128 | 0.0193 | 0.0819 | 0.0380 | 3.00 |
| Te a | 0.3835 | 0.7808 | 0.9509 | 0.0128 | 0.0193 | 0.0820 | 0.0380 | 3.00 |

| T (K) | Mean U of S | Mean U of V | Mean U of Fe | Mean U of Te |
| --- | --- | --- | --- | --- |
| 0 | 0.0026 | 0.0027 | 0.0026 | 0.0024 |
| 100 | 0.0037 | 0.0047 | 0.0045 | 0.0130 |
| 200 | 0.0059 | 0.0084 | 0.0079 | 0.0256 |
| 300 | 0.0084 | 0.0123 | 0.0116 | 0.0383 |
| 400 | 0.0110 | 0.0163 | 0.0153 | 0.0510 |
| 600 | 0.0162 | 0.0242 | 0.0228 | 0.0764 |
| 900 | 0.0242 | 0.0362 | 0.0342 | 0.1146 |

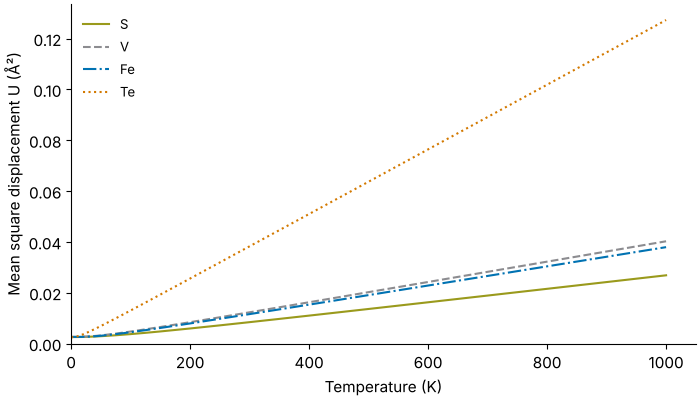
The harmonic mean square displacement along one direction in S651, averaged over directions and over each element's atoms. What remains at 0 K is zero-point motion.

#### The strongest X-ray line, worked through

For 0 2 −1, d = 3.0490 Å, so 2θ = 29.27° and sin θ/λ = 0.1640 per Å. Each element's sum is over its atoms in the calculated cell of 34, and holds their phases and thermal factors.

| Element | f (electrons) | Sum, real part | Imaginary part |
| --- | --- | --- | --- |
| S | 12.15 | 5.675 | 3.044 |
| V | 18.18 | −2.556 | −1.536 |
| Fe | 21.31 | −8.036 | −2.798 |
| Te | 43.92 | −3.336 | −1.481 |

Adding f times each sum gives |F| = 317.2 electrons. The line's strength is |F|² times the number of equivalent reflections, 2, times the Lorentz and polarisation factor (1 + cos²2θ)/(sin²θ·cos θ) = 28.5. Neutrons have the same form without the factor 1 + cos²2θ.

#### Lines

From 2θ = 3.1° to 70°, 307 distinct reflections reach 1% of the strongest for X-rays or for neutrons. These are the 150 strongest. Reflections that overlap are listed apart.

| h k l | d (Å) | 2θ (°) | Equivalents | X-ray F (electrons) | X-ray strength (strongest = 100) | Neutron F (fm) | Neutron strength (strongest = 100) |
| --- | --- | --- | --- | --- | --- | --- | --- |
| 0 0 2 | 14.4027 | 6.13 | 2 | 43.4 | 45.7 | 9.2 | 18.6 |
| 0 0 3 | 9.6018 | 9.20 | 2 | 72.6 | 56.5 | 31.9 | 100.0 |
| 0 0 4 | 7.2014 | 12.28 | 2 | 72.0 | 31.1 | 6.2 | 2.1 |
| 0 0 5 | 5.7611 | 15.37 | 2 | 50.5 | 9.7 | 18.0 | 11.6 |
| 0 0 7 | 4.1151 | 21.58 | 2 | 60.4 | 6.9 | 18.0 | 5.9 |
| 0 0 8 | 3.6007 | 24.71 | 2 | 156.8 | 35.0 | 2.5 | 0.1 |
| 1 0 0 | 3.4986 | 25.44 | 2 | 158.6 | 33.7 | 20.3 | 5.5 |
| 1 0 −1 | 3.4751 | 25.61 | 2 | 151.2 | 30.2 | 19.4 | 5.0 |
| 1 0 1 | 3.4711 | 25.64 | 2 | 150.3 | 29.7 | 19.3 | 4.9 |
| 1 0 −2 | 3.4035 | 26.16 | 2 | 129.8 | 21.3 | 16.6 | 3.5 |
| 1 0 2 | 3.3961 | 26.22 | 2 | 128.2 | 20.6 | 16.4 | 3.4 |
| 1 0 −3 | 3.2923 | 27.06 | 2 | 98.0 | 11.3 | 12.7 | 1.9 |
| 1 0 3 | 3.2822 | 27.15 | 2 | 95.8 | 10.7 | 12.4 | 1.8 |
| 0 0 9 | 3.2006 | 27.85 | 2 | 249.8 | 68.9 | 73.2 | 60.2 |
| 0 2 0 | 3.0629 | 29.13 | 2 | 91.3 | 8.4 | 15.0 | 2.3 |
| 0 2 −1 | 3.0490 | 29.27 | 2 | 317.2 | 100.0 | 82.3 | 69.3 |
| 0 2 1 | 3.0425 | 29.33 | 2 | 92.8 | 8.5 | 16.0 | 2.6 |
| 1 −1 0 | 3.0381 | 29.37 | 2 | 100.4 | 10.0 | 37.9 | 14.6 |
| 1 1 0 | 3.0380 | 29.38 | 2 | 111.8 | 12.3 | 40.7 | 16.8 |
| −1 1 1 | 3.0211 | 29.54 | 2 | 152.0 | 22.5 | 62.6 | 39.4 |
| 1 1 1 | 3.0184 | 29.57 | 2 | 148.3 | 21.4 | 63.7 | 40.7 |
| 0 2 −2 | 3.0021 | 29.74 | 2 | 84.3 | 6.8 | 35.1 | 12.2 |
| 0 2 2 | 2.9897 | 29.86 | 2 | 208.9 | 41.6 | 65.7 | 42.5 |
| 1 1 −2 | 2.9781 | 29.98 | 2 | 94.4 | 8.4 | 46.6 | 21.2 |
| 1 −1 2 | 2.9732 | 30.03 | 2 | 92.3 | 8.0 | 48.3 | 22.8 |
| −1 1 2 | 2.9722 | 30.04 | 2 | 42.1 | 1.7 | 49.9 | 24.2 |
| 1 1 2 | 2.9671 | 30.09 | 2 | 30.6 | 0.9 | 46.0 | 20.5 |
| 0 2 −3 | 2.9266 | 30.52 | 2 | 99.4 | 9.0 | 23.9 | 5.4 |
| 0 2 3 | 2.9095 | 30.70 | 2 | 121.2 | 13.2 | 8.0 | 0.6 |
| 1 1 −3 | 2.9042 | 30.76 | 2 | 7.5 | 0.1 | 28.1 | 7.4 |
| 1 −1 3 | 2.8973 | 30.84 | 2 | 15.1 | 0.2 | 23.5 | 5.1 |
| 0 0 10 | 2.8805 | 31.02 | 2 | 82.3 | 5.9 | 23.9 | 5.2 |
| 0 2 −4 | 2.8289 | 31.60 | 2 | 61.5 | 3.2 | 26.3 | 6.1 |
| 0 2 −5 | 2.7159 | 32.95 | 2 | 104.0 | 8.3 | 21.2 | 3.7 |
| 1 1 −5 | 2.6975 | 33.18 | 2 | 165.6 | 20.8 | 49.4 | 19.7 |
| 0 2 5 | 2.6931 | 33.24 | 2 | 182.7 | 25.2 | 52.6 | 22.3 |
| 1 −1 5 | 2.6883 | 33.30 | 2 | 173.4 | 22.6 | 51.1 | 21.0 |
| −1 1 5 | 2.6864 | 33.33 | 2 | 98.7 | 7.3 | 19.7 | 3.1 |
| 1 1 5 | 2.6771 | 33.44 | 2 | 90.0 | 6.0 | 18.8 | 2.8 |
| 0 0 11 | 2.6187 | 34.21 | 2 | 198.2 | 27.9 | 66.9 | 34.1 |
| 1 1 −6 | 2.5779 | 34.77 | 2 | 139.9 | 13.4 | 41.2 | 12.6 |
| 0 2 6 | 2.5703 | 34.88 | 2 | 136.9 | 12.8 | 34.2 | 8.6 |
| 1 −1 6 | 2.5683 | 34.91 | 2 | 126.9 | 10.9 | 38.2 | 10.8 |
| 1 1 6 | 2.5566 | 35.07 | 2 | 80.2 | 4.3 | 26.8 | 5.2 |
| 1 0 −8 | 2.5152 | 35.67 | 2 | 106.1 | 7.3 | 14.8 | 1.6 |
| 1 0 8 | 2.5032 | 35.84 | 2 | 107.1 | 7.4 | 14.9 | 1.6 |
| 0 2 −7 | 2.4690 | 36.36 | 2 | 105.6 | 6.9 | 45.6 | 14.2 |
| −1 1 7 | 2.4431 | 36.76 | 2 | 73.2 | 3.3 | 38.9 | 10.1 |
| 1 1 7 | 2.4334 | 36.91 | 2 | 64.6 | 2.5 | 39.6 | 10.4 |
| 0 0 12 | 2.4005 | 37.43 | 2 | 144.4 | 12.2 | 15.8 | 1.6 |
| 1 0 −9 | 2.3672 | 37.98 | 2 | 129.3 | 9.4 | 19.1 | 2.3 |
| 1 0 9 | 2.3559 | 38.17 | 2 | 129.9 | 9.4 | 19.2 | 2.3 |
| 0 2 −8 | 2.3448 | 38.36 | 2 | 22.4 | 0.3 | 37.1 | 8.5 |
| 1 1 −8 | 2.3325 | 38.57 | 2 | 75.9 | 3.1 | 56.0 | 19.3 |
| 1 −1 8 | 2.3230 | 38.73 | 2 | 88.0 | 4.2 | 60.3 | 22.1 |
| 0 2 8 | 2.3214 | 38.76 | 2 | 216.3 | 25.2 | 81.2 | 40.1 |
| −1 1 8 | 2.3210 | 38.77 | 2 | 129.4 | 9.0 | 53.4 | 17.3 |
| 1 1 8 | 2.3115 | 38.93 | 2 | 143.1 | 10.9 | 53.8 | 17.5 |
| 1 −2 0 | 2.3046 | 39.05 | 2 | 137.5 | 10.0 | 19.8 | 2.3 |
| 1 2 0 | 2.3045 | 39.05 | 2 | 136.0 | 9.8 | 19.5 | 2.3 |
| 1 2 −1 | 2.2991 | 39.15 | 2 | 129.3 | 8.8 | 18.4 | 2.0 |
| 1 −2 1 | 2.2981 | 39.17 | 2 | 130.3 | 9.0 | 18.4 | 2.0 |
| −1 2 1 | 2.2964 | 39.20 | 2 | 131.7 | 9.1 | 19.1 | 2.2 |
| 1 2 1 | 2.2952 | 39.22 | 2 | 130.1 | 8.9 | 18.7 | 2.1 |
| 1 2 −2 | 2.2794 | 39.50 | 2 | 111.0 | 6.4 | 15.9 | 1.5 |
| 1 −2 2 | 2.2772 | 39.54 | 2 | 111.5 | 6.4 | 15.9 | 1.5 |
| −1 2 2 | 2.2741 | 39.60 | 2 | 114.5 | 6.7 | 16.4 | 1.6 |
| 1 2 2 | 2.2717 | 39.64 | 2 | 112.4 | 6.5 | 16.1 | 1.5 |
| 1 0 −10 | 2.2290 | 40.43 | 2 | 134.5 | 8.9 | 19.5 | 2.1 |
| 0 2 −9 | 2.2242 | 40.53 | 2 | 271.9 | 36.1 | 50.0 | 14.0 |
| 1 0 10 | 2.2186 | 40.63 | 2 | 134.9 | 8.8 | 19.7 | 2.2 |
| 1 1 −9 | 2.2136 | 40.73 | 2 | 263.2 | 33.5 | 92.8 | 47.9 |
| 1 −1 9 | 2.2044 | 40.90 | 2 | 272.0 | 35.4 | 93.3 | 48.0 |
| −1 1 9 | 2.2025 | 40.94 | 2 | 126.1 | 7.6 | 30.1 | 5.0 |
| 0 2 9 | 2.2017 | 40.96 | 2 | 144.1 | 9.9 | 73.7 | 29.9 |
| 1 1 9 | 2.1934 | 41.12 | 2 | 107.1 | 5.4 | 26.5 | 3.8 |
| 0 2 −10 | 2.1091 | 42.84 | 2 | 322.8 | 45.0 | 81.7 | 34.0 |
| 1 0 −11 | 2.1013 | 43.01 | 2 | 126.4 | 6.8 | 17.6 | 1.6 |
| 1 1 −10 | 2.1000 | 43.04 | 2 | 142.2 | 8.6 | 53.6 | 14.5 |
| 1 0 11 | 2.0917 | 43.22 | 2 | 126.0 | 6.7 | 17.6 | 1.6 |
| 1 −1 10 | 2.0913 | 43.23 | 2 | 115.0 | 5.6 | 46.8 | 11.0 |
| −1 1 10 | 2.0894 | 43.27 | 2 | 201.9 | 17.2 | 67.1 | 22.5 |
| 0 2 10 | 2.0878 | 43.30 | 2 | 230.9 | 22.5 | 61.1 | 18.7 |
| 1 1 10 | 2.0808 | 43.46 | 2 | 221.0 | 20.4 | 72.7 | 26.3 |
| 0 2 −11 | 2.0004 | 45.30 | 2 | 103.4 | 4.1 | 74.8 | 25.8 |
| 1 1 −11 | 1.9926 | 45.48 | 2 | 155.7 | 9.1 | 40.8 | 7.6 |
| 1 −1 11 | 1.9844 | 45.68 | 2 | 165.7 | 10.3 | 45.4 | 9.4 |
| −1 1 11 | 1.9827 | 45.72 | 2 | 224.3 | 18.8 | 93.5 | 39.7 |
| 0 2 11 | 1.9805 | 45.78 | 2 | 300.0 | 33.5 | 66.9 | 20.3 |
| 1 1 11 | 1.9746 | 45.92 | 2 | 207.5 | 15.9 | 91.2 | 37.5 |
| 0 2 −12 | 1.8987 | 47.87 | 2 | 159.4 | 8.5 | 67.9 | 19.4 |
| 1 1 −12 | 1.8919 | 48.05 | 2 | 94.6 | 3.0 | 56.8 | 13.5 |
| 1 −1 12 | 1.8843 | 48.26 | 2 | 79.5 | 2.1 | 54.7 | 12.4 |
| −1 1 12 | 1.8827 | 48.30 | 2 | 50.5 | 0.8 | 45.0 | 8.4 |
| 0 2 12 | 1.8801 | 48.37 | 2 | 82.9 | 2.3 | 36.8 | 5.6 |
| 1 1 12 | 1.8751 | 48.51 | 2 | 48.4 | 0.8 | 40.6 | 6.8 |
| 1 −3 0 | 1.7636 | 51.80 | 2 | 349.6 | 34.3 | 128.3 | 60.6 |
| 1 3 0 | 1.7635 | 51.80 | 2 | 343.2 | 33.1 | 126.7 | 59.1 |
| 1 3 −1 | 1.7614 | 51.87 | 2 | 179.9 | 9.1 | 83.7 | 25.7 |
| 1 −3 1 | 1.7610 | 51.88 | 2 | 150.7 | 6.4 | 75.6 | 21.0 |
| −1 3 1 | 1.7596 | 51.92 | 2 | 86.4 | 2.1 | 57.5 | 12.1 |
| 1 3 1 | 1.7590 | 51.94 | 2 | 57.9 | 0.9 | 49.1 | 8.8 |
| 2 0 0 | 1.7493 | 52.25 | 2 | 436.3 | 52.4 | 142.2 | 73.4 |
| 2 0 −1 | 1.7466 | 52.34 | 2 | 63.9 | 1.1 | 61.7 | 13.8 |
| 2 0 1 | 1.7456 | 52.37 | 2 | 11.5 | 0.0 | 45.2 | 7.4 |
| 0 2 −14 | 1.7160 | 53.34 | 2 | 139.5 | 5.1 | 35.5 | 4.4 |
| −1 1 14 | 1.7029 | 53.79 | 2 | 109.8 | 3.1 | 39.2 | 5.3 |
| 1 1 14 | 1.6964 | 54.01 | 2 | 116.4 | 3.5 | 41.5 | 5.9 |
| 0 2 −15 | 1.6345 | 56.23 | 2 | 131.1 | 4.0 | 45.9 | 6.8 |
| −1 1 15 | 1.6226 | 56.68 | 2 | 113.9 | 3.0 | 44.7 | 6.4 |
| 1 1 15 | 1.6166 | 56.91 | 2 | 106.5 | 2.6 | 42.7 | 5.8 |
| 1 3 −9 | 1.5519 | 59.52 | 2 | 55.3 | 0.6 | 47.0 | 6.5 |
| 1 −3 9 | 1.5488 | 59.65 | 2 | 58.7 | 0.7 | 47.8 | 6.7 |
| −1 3 9 | 1.5405 | 60.01 | 2 | 68.8 | 1.0 | 48.2 | 6.8 |
| 2 0 −9 | 1.5381 | 60.11 | 2 | 131.2 | 3.5 | 59.5 | 10.3 |
| 1 3 9 | 1.5373 | 60.14 | 2 | 70.6 | 1.0 | 48.0 | 6.7 |
| 2 0 9 | 1.5319 | 60.37 | 2 | 140.0 | 3.9 | 60.6 | 10.6 |
| 0 4 1 | 1.5285 | 60.53 | 2 | 209.0 | 8.6 | 77.2 | 17.1 |
| 0 4 −2 | 1.5245 | 60.70 | 2 | 162.5 | 5.2 | 56.5 | 9.2 |
| 2 2 −1 | 1.5176 | 61.00 | 2 | 181.7 | 6.4 | 66.9 | 12.7 |
| 2 −2 1 | 1.5170 | 61.03 | 2 | 180.0 | 6.3 | 69.8 | 13.9 |
| 0 0 19 | 1.5161 | 61.07 | 2 | 84.3 | 1.4 | 68.0 | 13.1 |
| 1 3 −10 | 1.5116 | 61.27 | 2 | 64.7 | 0.8 | 42.5 | 5.1 |
| −2 2 2 | 1.5105 | 61.32 | 2 | 117.1 | 2.6 | 53.5 | 8.1 |
| 2 2 2 | 1.5092 | 61.38 | 2 | 110.1 | 2.3 | 55.3 | 8.6 |
| 1 −3 10 | 1.5084 | 61.42 | 2 | 63.3 | 0.8 | 42.1 | 5.0 |
| 0 4 −5 | 1.4838 | 62.55 | 2 | 107.0 | 2.1 | 44.6 | 5.5 |
| −2 2 5 | 1.4685 | 63.27 | 2 | 123.8 | 2.7 | 48.5 | 6.3 |
| 2 2 5 | 1.4655 | 63.42 | 2 | 128.8 | 3.0 | 49.8 | 6.7 |
| 2 0 −11 | 1.4578 | 63.79 | 2 | 105.1 | 1.9 | 54.8 | 8.0 |
| 2 0 11 | 1.4514 | 64.11 | 2 | 100.3 | 1.7 | 53.0 | 7.4 |
| 0 0 20 | 1.4403 | 64.66 | 2 | 399.7 | 27.3 | 141.5 | 52.3 |
| 0 4 7 | 1.4305 | 65.16 | 2 | 81.6 | 1.1 | 47.1 | 5.7 |
| 0 2 −18 | 1.4243 | 65.48 | 2 | 156.1 | 4.1 | 55.4 | 7.9 |
| 1 1 −18 | 1.4213 | 65.64 | 2 | 45.0 | 0.3 | 50.0 | 6.4 |
| 1 −1 18 | 1.4164 | 65.89 | 2 | 56.6 | 0.5 | 52.9 | 7.1 |
| 0 4 −8 | 1.4145 | 65.99 | 2 | 114.1 | 2.1 | 60.1 | 9.2 |
| −2 2 8 | 1.3992 | 66.81 | 2 | 119.0 | 2.3 | 65.8 | 10.8 |
| 2 2 8 | 1.3950 | 67.04 | 2 | 141.5 | 3.2 | 73.8 | 13.5 |
| 0 4 −9 | 1.3869 | 67.48 | 2 | 94.3 | 1.4 | 68.9 | 11.7 |
| −2 2 9 | 1.3719 | 68.32 | 2 | 133.4 | 2.7 | 75.7 | 13.9 |
| 2 2 9 | 1.3674 | 68.57 | 2 | 135.6 | 2.8 | 74.2 | 13.3 |
| 1 1 −19 | 1.3615 | 68.91 | 2 | 112.8 | 1.9 | 55.8 | 7.4 |
| 0 4 −10 | 1.3579 | 69.12 | 2 | 229.2 | 7.8 | 73.9 | 13.0 |
| 1 −1 19 | 1.3570 | 69.17 | 2 | 108.5 | 1.7 | 53.7 | 6.9 |
| 0 2 19 | 1.3533 | 69.39 | 2 | 195.2 | 5.6 | 67.8 | 10.9 |
| 2 2 −10 | 1.3488 | 69.66 | 2 | 179.5 | 4.7 | 62.2 | 9.1 |
| 0 4 10 | 1.3466 | 69.79 | 2 | 272.6 | 10.8 | 89.2 | 18.7 |
| 2 −2 10 | 1.3442 | 69.93 | 2 | 216.8 | 6.8 | 74.9 | 13.2 |
| −2 2 10 | 1.3432 | 69.99 | 2 | 153.5 | 3.4 | 56.1 | 7.4 |

### Limits

As a test, six supercells were drawn from the harmonic phonons' own distribution of displacements, with zero-point motion. This is the rms force that the harmonic constants miss in them, as a share of the whole, at the first of 100, 300 and 600 K where it passes 40%. The test's supercell is smaller than the phonons', and has harmonic constants of its own. A large share need not shift an element's mean frequency much.

| T (K) | All atoms of S651 | S | V | Fe | Te |
| --- | --- | --- | --- | --- | --- |
| 300 | 33% | 29% | 31% | 37% | 46% |
| 600 | 44% | 39% | 42% | 46% | 62% |

Texture, absorption, anomalous scattering and diffuse scattering are left out. The peaks' angles have no error bar, since the learned potential's relaxed structure is too far from DFT's for their lines to be compared. The neutron pattern is the nuclei's alone, with no magnetic lines. For these phonons DFT's structure of S651 was relaxed afresh in the learned potential, which changed it by −0.5% in volume and up to 0.69 Å in an atom's place. Only the thermal motion and expansion come from the result, which can differ from the search's structure too. With the force constants interpolated between the supercell's own wave vectors, S651 has imaginary modes down to 2.01i THz, which are left out of any sum that meets them. At q = (1/5, −4/15, 4/15) in the conventional cell's reciprocal axes, interpolation gives 2.01i THz, and a supercell that holds that wave vector gives 2.00i THz. So the structure may distort when cold, and values that hang on the lowest modes are unsure. In S651 44% of the rms force at 600 K isn't harmonic, so its values at that temperature and above are rough. For Te in S651 46% of the rms force isn't harmonic at 300 K, so that element's motion is rough from there. No separate long-range electric term is added to the phonons, so the splitting of longitudinal from transverse optical modes is missing at Γ and rough near it. Fluorescence from Fe would raise the background at this wavelength (copper Kα₁).

Relaxed in the learned potential, S651 has the same structure as S693 and S604, with no atom over 0.01 Å from its counterpart. So the thermal motion and expansion here are that one structure's, and can't tell those polymorphs apart.

## Local structure and the atoms' vibrations of polymorph S651

The phonons here are calculated in the learned interatomic potential that was used for the structure search.

Total scattering and X-ray absorption fine structure see distances between atoms, blurred by vibration. Neighbours tend to move together, so the blur is less than their separate motions would give. For two atoms joined by the unit vector d, the mean square relative displacement is σ² = d·U₁·d + d·U₂·d − 2⟨(d·u₁)(d·u₂)⟩, where U is an atom's own mean square displacement and the last term is summed over all the phonons with their phases.

### Polymorph S651

The phonons are the learned potential's, from a supercell of 2448 atoms and a mesh of 20×10×2 wave vectors. Distances are those of its static structure, with no thermal expansion.

#### Near contacts

Each row is a set of contacts that symmetry makes equal, in the first shell of its two elements. Two elements are listed if their shortest distance is within 1.25 times the larger of their nearest-neighbour distances. A shell ends at the widest gap in their distances that begins within 1.35 times the shortest. σ² is in Å². The last column is the share of the two atoms' separate motion at 300 K that their moving together removes.

| Pair | Length (Å) | In the primitive cell | σ² at 20 K | σ² at 100 K | σ² at 200 K | σ² at 300 K | σ² at 450 K | σ² at 600 K | Correlation |
| --- | --- | --- | --- | --- | --- | --- | --- | --- | --- |
| V–S | 2.370 | 1 | 0.0030 | 0.0033 | 0.0043 | 0.0056 | 0.0079 | 0.0103 | 75% |
| V–S | 2.370 | 1 | 0.0030 | 0.0033 | 0.0043 | 0.0056 | 0.0079 | 0.0103 | 75% |
| V–S | 2.377 | 2 | 0.0030 | 0.0032 | 0.0042 | 0.0055 | 0.0077 | 0.0100 | 76% |
| V–S | 2.377 | 2 | 0.0030 | 0.0032 | 0.0042 | 0.0055 | 0.0077 | 0.0100 | 76% |
| V–S | 2.383 | 2 | 0.0031 | 0.0034 | 0.0044 | 0.0059 | 0.0082 | 0.0107 | 74% |
| V–S | 2.383 | 2 | 0.0031 | 0.0034 | 0.0044 | 0.0059 | 0.0082 | 0.0107 | 74% |
| V–S | 2.407 | 1 | 0.0031 | 0.0034 | 0.0045 | 0.0059 | 0.0083 | 0.0108 | 74% |
| V–S | 2.407 | 1 | 0.0032 | 0.0034 | 0.0045 | 0.0059 | 0.0083 | 0.0108 | 74% |
| V–S | 2.498 | 1 | 0.0037 | 0.0044 | 0.0065 | 0.0089 | 0.0128 | 0.0168 | 54% |
| V–S | 2.498 | 1 | 0.0037 | 0.0044 | 0.0065 | 0.0089 | 0.0128 | 0.0168 | 54% |
| V–S | 2.510 | 2 | 0.0037 | 0.0045 | 0.0066 | 0.0091 | 0.0131 | 0.0172 | 54% |
| V–S | 2.510 | 2 | 0.0037 | 0.0045 | 0.0066 | 0.0091 | 0.0131 | 0.0172 | 54% |
| V–S | 2.528 | 2 | 0.0038 | 0.0046 | 0.0069 | 0.0095 | 0.0137 | 0.0180 | 52% |
| V–S | 2.528 | 2 | 0.0038 | 0.0046 | 0.0069 | 0.0095 | 0.0137 | 0.0180 | 52% |
| V–S | 2.564 | 1 | 0.0040 | 0.0049 | 0.0073 | 0.0101 | 0.0146 | 0.0193 | 49% |
| V–S | 2.565 | 1 | 0.0040 | 0.0049 | 0.0073 | 0.0101 | 0.0146 | 0.0193 | 49% |
| Fe–S | 2.469 | 2 | 0.0037 | 0.0044 | 0.0064 | 0.0088 | 0.0126 | 0.0166 | 54% |
| Fe–S | 2.470 | 2 | 0.0037 | 0.0044 | 0.0063 | 0.0088 | 0.0126 | 0.0166 | 54% |
| Fe–S | 2.479 | 1 | 0.0038 | 0.0045 | 0.0066 | 0.0092 | 0.0132 | 0.0174 | 53% |
| Fe–S | 2.480 | 1 | 0.0038 | 0.0045 | 0.0066 | 0.0092 | 0.0133 | 0.0174 | 53% |
| Fe–S | 2.481 | 2 | 0.0038 | 0.0045 | 0.0066 | 0.0092 | 0.0132 | 0.0174 | 52% |
| Fe–S | 2.481 | 2 | 0.0038 | 0.0045 | 0.0065 | 0.0090 | 0.0130 | 0.0171 | 52% |
| Fe–S | 2.482 | 2 | 0.0038 | 0.0045 | 0.0067 | 0.0093 | 0.0133 | 0.0175 | 51% |
| Fe–S | 2.482 | 2 | 0.0038 | 0.0045 | 0.0066 | 0.0092 | 0.0132 | 0.0174 | 52% |
| Fe–S | 2.483 | 2 | 0.0038 | 0.0045 | 0.0067 | 0.0093 | 0.0134 | 0.0176 | 51% |
| Fe–S | 2.485 | 2 | 0.0039 | 0.0046 | 0.0068 | 0.0095 | 0.0137 | 0.0180 | 51% |
| Fe–S | 2.486 | 2 | 0.0039 | 0.0046 | 0.0069 | 0.0095 | 0.0137 | 0.0180 | 50% |
| Fe–S | 2.486 | 2 | 0.0038 | 0.0045 | 0.0067 | 0.0093 | 0.0133 | 0.0175 | 51% |
| Fe–S | 2.487 | 2 | 0.0040 | 0.0048 | 0.0071 | 0.0099 | 0.0143 | 0.0189 | 50% |
| Fe–S | 2.488 | 2 | 0.0038 | 0.0046 | 0.0068 | 0.0094 | 0.0136 | 0.0179 | 50% |
| Fe–S | 2.488 | 2 | 0.0038 | 0.0046 | 0.0068 | 0.0094 | 0.0136 | 0.0179 | 50% |
| Fe–S | 2.489 | 2 | 0.0038 | 0.0046 | 0.0068 | 0.0094 | 0.0135 | 0.0178 | 51% |
| Fe–S | 2.489 | 2 | 0.0038 | 0.0046 | 0.0067 | 0.0093 | 0.0135 | 0.0177 | 50% |
| Fe–S | 2.490 | 2 | 0.0039 | 0.0047 | 0.0069 | 0.0096 | 0.0139 | 0.0182 | 50% |
| Fe–S | 2.490 | 2 | 0.0039 | 0.0047 | 0.0069 | 0.0096 | 0.0139 | 0.0182 | 50% |
| Fe–S | 2.492 | 2 | 0.0041 | 0.0049 | 0.0073 | 0.0101 | 0.0147 | 0.0193 | 49% |
| Fe–S | 2.493 | 2 | 0.0041 | 0.0049 | 0.0072 | 0.0101 | 0.0146 | 0.0192 | 49% |
| Fe–S | 2.494 | 1 | 0.0040 | 0.0048 | 0.0072 | 0.0100 | 0.0145 | 0.0190 | 50% |
| Fe–S | 2.494 | 2 | 0.0041 | 0.0049 | 0.0073 | 0.0102 | 0.0147 | 0.0194 | 49% |
| Fe–S | 2.494 | 1 | 0.0039 | 0.0047 | 0.0070 | 0.0097 | 0.0140 | 0.0184 | 50% |
| Fe–S | 2.496 | 1 | 0.0040 | 0.0048 | 0.0072 | 0.0100 | 0.0145 | 0.0190 | 50% |
| Fe–S | 2.497 | 1 | 0.0040 | 0.0049 | 0.0073 | 0.0102 | 0.0148 | 0.0195 | 48% |
| Fe–S | 2.497 | 1 | 0.0039 | 0.0047 | 0.0070 | 0.0097 | 0.0141 | 0.0185 | 50% |
| Fe–S | 2.497 | 1 | 0.0040 | 0.0049 | 0.0073 | 0.0102 | 0.0148 | 0.0195 | 49% |
| Fe–S | 2.497 | 1 | 0.0040 | 0.0048 | 0.0073 | 0.0101 | 0.0146 | 0.0193 | 49% |
| Fe–S | 2.498 | 1 | 0.0040 | 0.0048 | 0.0071 | 0.0099 | 0.0144 | 0.0189 | 49% |
| Fe–S | 2.498 | 1 | 0.0039 | 0.0047 | 0.0070 | 0.0098 | 0.0141 | 0.0186 | 49% |
| Fe–S | 2.499 | 1 | 0.0040 | 0.0049 | 0.0074 | 0.0103 | 0.0149 | 0.0197 | 48% |
| Fe–S | 2.500 | 1 | 0.0042 | 0.0050 | 0.0076 | 0.0106 | 0.0153 | 0.0202 | 49% |
| Fe–S | 2.501 | 1 | 0.0040 | 0.0049 | 0.0073 | 0.0102 | 0.0148 | 0.0195 | 49% |
| Fe–S | 2.501 | 1 | 0.0039 | 0.0048 | 0.0071 | 0.0099 | 0.0143 | 0.0188 | 49% |
| Fe–S | 2.502 | 1 | 0.0042 | 0.0051 | 0.0077 | 0.0108 | 0.0157 | 0.0206 | 49% |
| Fe–S | 2.503 | 1 | 0.0040 | 0.0049 | 0.0073 | 0.0102 | 0.0147 | 0.0194 | 48% |
| Fe–S | 2.504 | 1 | 0.0040 | 0.0050 | 0.0075 | 0.0105 | 0.0152 | 0.0201 | 48% |
| Fe–S | 2.505 | 1 | 0.0042 | 0.0051 | 0.0077 | 0.0108 | 0.0156 | 0.0205 | 48% |
| Fe–S | 2.505 | 1 | 0.0042 | 0.0051 | 0.0078 | 0.0109 | 0.0158 | 0.0208 | 48% |
| Te–S | 3.271 | 1 | 0.0046 | 0.0085 | 0.0151 | 0.0220 | 0.0326 | 0.0432 | 19% |
| Te–S | 3.271 | 1 | 0.0046 | 0.0085 | 0.0151 | 0.0221 | 0.0327 | 0.0434 | 19% |
| Te–S | 3.297 | 1 | 0.0047 | 0.0087 | 0.0155 | 0.0226 | 0.0335 | 0.0445 | 17% |
| Te–S | 3.298 | 1 | 0.0047 | 0.0087 | 0.0155 | 0.0226 | 0.0335 | 0.0445 | 17% |
| Te–S | 3.661 | 2 | 0.0056 | 0.0130 | 0.0241 | 0.0355 | 0.0529 | 0.0703 | 6% |
| Te–S | 3.661 | 2 | 0.0056 | 0.0131 | 0.0242 | 0.0356 | 0.0530 | 0.0705 | 6% |
| Te–S | 3.690 | 2 | 0.0056 | 0.0131 | 0.0242 | 0.0357 | 0.0532 | 0.0707 | 6% |
| Te–S | 3.690 | 2 | 0.0056 | 0.0131 | 0.0243 | 0.0359 | 0.0534 | 0.0710 | 6% |
| V–Fe | 2.963 | 1 | 0.0044 | 0.0062 | 0.0104 | 0.0151 | 0.0222 | 0.0294 | 24% |
| V–Fe | 2.965 | 1 | 0.0045 | 0.0063 | 0.0105 | 0.0152 | 0.0223 | 0.0296 | 24% |
| V–Fe | 2.973 | 1 | 0.0044 | 0.0062 | 0.0103 | 0.0148 | 0.0218 | 0.0289 | 25% |
| V–Fe | 2.974 | 1 | 0.0044 | 0.0062 | 0.0104 | 0.0149 | 0.0220 | 0.0291 | 24% |
| Fe–Fe | 2.899 | 1 | 0.0041 | 0.0055 | 0.0091 | 0.0131 | 0.0193 | 0.0255 | 34% |
| Fe–Fe | 2.902 | 1 | 0.0041 | 0.0055 | 0.0091 | 0.0131 | 0.0193 | 0.0255 | 34% |
| Fe–Fe | 2.903 | 1 | 0.0043 | 0.0060 | 0.0101 | 0.0146 | 0.0214 | 0.0284 | 31% |
| Fe–Fe | 2.904 | 1 | 0.0043 | 0.0060 | 0.0101 | 0.0145 | 0.0214 | 0.0284 | 30% |
| Fe–Fe | 2.906 | 1 | 0.0043 | 0.0061 | 0.0102 | 0.0148 | 0.0217 | 0.0288 | 29% |
| Fe–Fe | 2.913 | 1 | 0.0043 | 0.0061 | 0.0102 | 0.0147 | 0.0216 | 0.0286 | 29% |
| Fe–Fe | 3.475 | 1 | 0.0051 | 0.0078 | 0.0137 | 0.0200 | 0.0295 | 0.0392 | 18% |
| Fe–Fe | 3.475 | 1 | 0.0051 | 0.0080 | 0.0140 | 0.0204 | 0.0302 | 0.0401 | 17% |
| Fe–Fe | 3.475 | 1 | 0.0051 | 0.0079 | 0.0139 | 0.0202 | 0.0299 | 0.0397 | 17% |
| Fe–Fe | 3.475 | 1 | 0.0050 | 0.0077 | 0.0134 | 0.0196 | 0.0290 | 0.0384 | 17% |
| Fe–Fe | 3.475 | 1 | 0.0051 | 0.0079 | 0.0138 | 0.0201 | 0.0297 | 0.0394 | 16% |
| Fe–Fe | 3.475 | 1 | 0.0051 | 0.0080 | 0.0140 | 0.0204 | 0.0302 | 0.0401 | 17% |
| Fe–Fe | 3.475 | 1 | 0.0051 | 0.0079 | 0.0137 | 0.0200 | 0.0296 | 0.0393 | 18% |
| Fe–Fe | 3.475 | 1 | 0.0051 | 0.0079 | 0.0139 | 0.0203 | 0.0300 | 0.0398 | 16% |
| Fe–Fe | 3.475 | 1 | 0.0050 | 0.0077 | 0.0135 | 0.0196 | 0.0291 | 0.0386 | 17% |
| Fe–Fe | 3.475 | 1 | 0.0051 | 0.0079 | 0.0138 | 0.0200 | 0.0297 | 0.0394 | 17% |
| Fe–Fe | 3.480 | 2 | 0.0052 | 0.0081 | 0.0143 | 0.0208 | 0.0308 | 0.0409 | 16% |
| Fe–Fe | 3.480 | 2 | 0.0052 | 0.0082 | 0.0143 | 0.0209 | 0.0309 | 0.0410 | 16% |
| Fe–Fe | 3.501 | 2 | 0.0051 | 0.0081 | 0.0141 | 0.0206 | 0.0305 | 0.0405 | 16% |
| Fe–Fe | 3.501 | 2 | 0.0051 | 0.0079 | 0.0137 | 0.0200 | 0.0296 | 0.0393 | 17% |
| Fe–Fe | 3.507 | 2 | 0.0051 | 0.0080 | 0.0140 | 0.0204 | 0.0302 | 0.0401 | 16% |
| Fe–Fe | 3.509 | 2 | 0.0051 | 0.0080 | 0.0140 | 0.0204 | 0.0302 | 0.0401 | 17% |
| Fe–Fe | 3.516 | 2 | 0.0051 | 0.0080 | 0.0141 | 0.0205 | 0.0304 | 0.0404 | 17% |
| Fe–Fe | 3.516 | 2 | 0.0051 | 0.0078 | 0.0137 | 0.0199 | 0.0295 | 0.0391 | 18% |
| Fe–Fe | 3.537 | 2 | 0.0051 | 0.0080 | 0.0140 | 0.0204 | 0.0301 | 0.0400 | 18% |
| Fe–Fe | 3.537 | 2 | 0.0051 | 0.0080 | 0.0140 | 0.0204 | 0.0302 | 0.0400 | 18% |
| Fe–Fe | 3.553 | 2 | 0.0048 | 0.0072 | 0.0125 | 0.0181 | 0.0268 | 0.0355 | 21% |
| Fe–Fe | 3.556 | 2 | 0.0048 | 0.0072 | 0.0124 | 0.0181 | 0.0267 | 0.0354 | 21% |
| Fe–Fe | 3.567 | 1 | 0.0047 | 0.0069 | 0.0119 | 0.0173 | 0.0255 | 0.0338 | 21% |
| Fe–Fe | 3.576 | 1 | 0.0047 | 0.0069 | 0.0119 | 0.0173 | 0.0255 | 0.0338 | 22% |
| Te–Te | 2.726 | 1 | 0.0015 | 0.0019 | 0.0029 | 0.0041 | 0.0060 | 0.0079 | 86% |
| Te–Te | 2.730 | 1 | 0.0015 | 0.0019 | 0.0030 | 0.0042 | 0.0062 | 0.0081 | 85% |
| Te–Te | 2.985 | 1 | 0.0034 | 0.0083 | 0.0157 | 0.0233 | 0.0347 | 0.0462 | 35% |
| Te–Te | 2.985 | 1 | 0.0034 | 0.0083 | 0.0157 | 0.0233 | 0.0348 | 0.0463 | 35% |
| Te–Te | 3.111 | 1 | 0.0036 | 0.0092 | 0.0175 | 0.0260 | 0.0388 | 0.0516 | 27% |
| Te–Te | 3.111 | 1 | 0.0036 | 0.0092 | 0.0175 | 0.0261 | 0.0389 | 0.0518 | 27% |
| Te–Te | 3.475 | 1 | 0.0070 | 0.0235 | 0.0460 | 0.0687 | 0.1029 | 0.1372 | 57% |
| Te–Te | 3.475 | 1 | 0.0069 | 0.0230 | 0.0451 | 0.0674 | 0.1009 | 0.1345 | 57% |
| Te–Te | 3.475 | 1 | 0.0072 | 0.0243 | 0.0477 | 0.0713 | 0.1067 | 0.1422 | 54% |
| Te–Te | 3.475 | 1 | 0.0072 | 0.0245 | 0.0481 | 0.0718 | 0.1076 | 0.1434 | 54% |

Where a shell is narrow, a measurement sees its thermal σ² and the static variance of its lengths added together. By kind, and split at any gap of over 0.2 Å, these are:

| Pair | Contacts in the primitive cell | Mean length (Å) | Static variance (Å²) | Thermal σ² at 20 K (Å²) | At 300 K | Range of lengths (Å) | Range of σ² at 300 K |
| --- | --- | --- | --- | --- | --- | --- | --- |
| V–S | 24 | 2.453 | 0.0052 | 0.0034 | 0.0075 | 2.370 to 2.565 | 0.0055 to 0.0101 |
| Fe–S | 60 | 2.489 | 0.0001 | 0.0039 | 0.0097 | 2.469 to 2.505 | 0.0088 to 0.0109 |
| Te–S from 3.27 Å | 4 | 3.284 | 0.0002 | 0.0046 | 0.0223 | 3.271 to 3.298 | 0.0220 to 0.0226 |
| Te–S from 3.66 Å | 8 | 3.675 | 0.0002 | 0.0056 | 0.0357 | 3.661 to 3.690 | 0.0355 to 0.0359 |
| V–Fe | 4 | 2.969 | 0.0000 | 0.0044 | 0.0150 | 2.963 to 2.974 | 0.0148 to 0.0152 |
| Fe–Fe from 2.90 Å | 6 | 2.905 | 0.0000 | 0.0042 | 0.0141 | 2.899 to 2.913 | 0.0131 to 0.0148 |
| Fe–Fe from 3.48 Å | 36 | 3.508 | 0.0010 | 0.0050 | 0.0199 | 3.475 to 3.576 | 0.0173 to 0.0209 |
| Te–Te from 2.73 Å | 2 | 2.728 | 0.0000 | 0.0015 | 0.0042 | 2.726 to 2.730 | 0.0041 to 0.0042 |
| Te–Te from 2.98 Å | 4 | 3.048 | 0.0040 | 0.0035 | 0.0246 | 2.985 to 3.111 | 0.0233 to 0.0261 |
| Te–Te from 3.48 Å | 4 | 3.475 | 0.0000 | 0.0071 | 0.0698 | 3.475 to 3.475 | 0.0674 to 0.0718 |

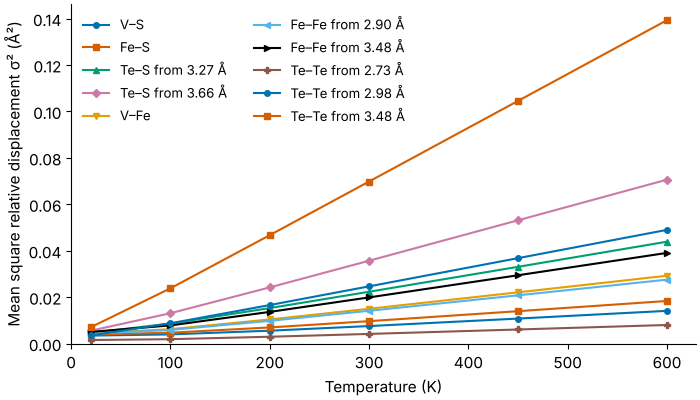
The mean σ² of each kind of near contact in S651. A stiff bond has a small value that rises slowly.

#### Pair distribution

Every pair within 13.5 Å adds a Gaussian of variance σ² at its distance. With ρᵢⱼ(r) the pairs of two elements per Å and per atom, each counted from both of its atoms, ρ the atoms per Å³ and w an element's weight, G(r) = Σ wᵢ·wⱼ·ρᵢⱼ(r)/(⟨w⟩²·r) − 4πr·ρ. Here ρ = 1/17.821. For X-rays w is taken as the atomic number, and for neutrons it is the natural element's scattering length in pymatgen's table. That length is negative for V, whose pairs with the other elements give negative peaks. At 300 K, in 1/Å²:

| r (Å) | X-rays | neutrons |
| --- | --- | --- |
| 1.20 | −0.85 | −0.85 |
| 1.30 | −0.92 | −0.92 |
| 1.40 | −0.99 | −0.99 |
| 1.50 | −1.06 | −1.06 |
| 1.60 | −1.13 | −1.13 |
| 1.70 | −1.20 | −1.20 |
| 1.80 | −1.27 | −1.27 |
| 1.90 | −1.34 | −1.34 |
| 2.00 | −1.41 | −1.41 |
| 2.10 | −1.48 | −1.48 |
| 2.20 | −1.42 | −1.45 |
| 2.30 | −0.28 | −0.50 |
| 2.40 | 2.48 | 2.92 |
| 2.50 | 3.34 | 4.92 |
| 2.60 | 1.03 | 1.72 |
| 2.70 | 0.04 | −0.47 |
| 2.80 | −0.48 | −0.49 |
| 2.90 | −0.60 | −0.23 |
| 3.00 | −0.51 | −0.69 |
| 3.10 | −0.72 | −1.29 |
| 3.20 | −0.70 | −0.99 |
| 3.30 | 0.13 | 0.92 |
| 3.40 | 1.99 | 4.34 |
| 3.50 | 3.19 | 6.39 |
| 3.60 | 1.82 | 4.36 |
| 3.70 | −0.42 | 0.68 |
| 3.80 | −1.66 | −1.58 |
| 3.90 | −1.92 | −2.31 |
| 4.00 | −1.56 | −2.24 |
| 4.10 | −0.73 | −1.49 |
| 4.20 | 0.37 | −0.05 |
| 4.30 | 1.14 | 1.40 |
| 4.40 | 1.41 | 2.63 |
| 4.50 | 1.64 | 3.65 |
| 4.60 | 1.49 | 3.20 |
| 4.70 | 0.78 | 1.50 |
| 4.80 | 0.17 | 0.26 |
| 4.90 | −0.33 | −0.40 |
| 5.00 | −1.17 | −1.29 |
| 5.10 | −2.04 | −2.40 |
| 5.20 | −2.29 | −2.99 |
| 5.30 | −1.64 | −2.47 |
| 5.40 | −0.02 | −0.52 |
| 5.50 | 1.57 | 1.65 |
| 5.60 | 1.41 | 1.68 |
| 5.70 | 0.00 | 0.07 |
| 5.80 | −0.54 | −0.30 |
| 5.90 | 0.42 | 1.45 |
| 6.00 | 1.62 | 3.58 |
| 6.10 | 1.30 | 3.64 |
| 6.20 | −0.59 | 1.21 |
| 6.30 | −2.34 | −1.60 |
| 6.40 | −2.99 | −2.99 |
| 6.50 | −2.52 | −2.52 |
| 6.60 | −1.10 | −0.47 |
| 6.70 | 0.84 | 2.16 |
| 6.80 | 2.34 | 3.93 |
| 6.90 | 2.49 | 3.97 |
| 7.00 | 1.27 | 2.48 |
| 7.10 | −0.25 | 0.38 |
| 7.20 | −0.73 | −0.83 |
| 7.30 | 0.29 | 0.00 |
| 7.40 | 1.81 | 2.01 |
| 7.50 | 2.20 | 2.82 |
| 7.60 | 1.21 | 1.64 |
| 7.70 | 0.10 | 0.20 |
| 7.80 | −0.42 | −0.23 |
| 7.90 | −0.87 | −0.42 |
| 8.00 | −1.32 | −0.92 |

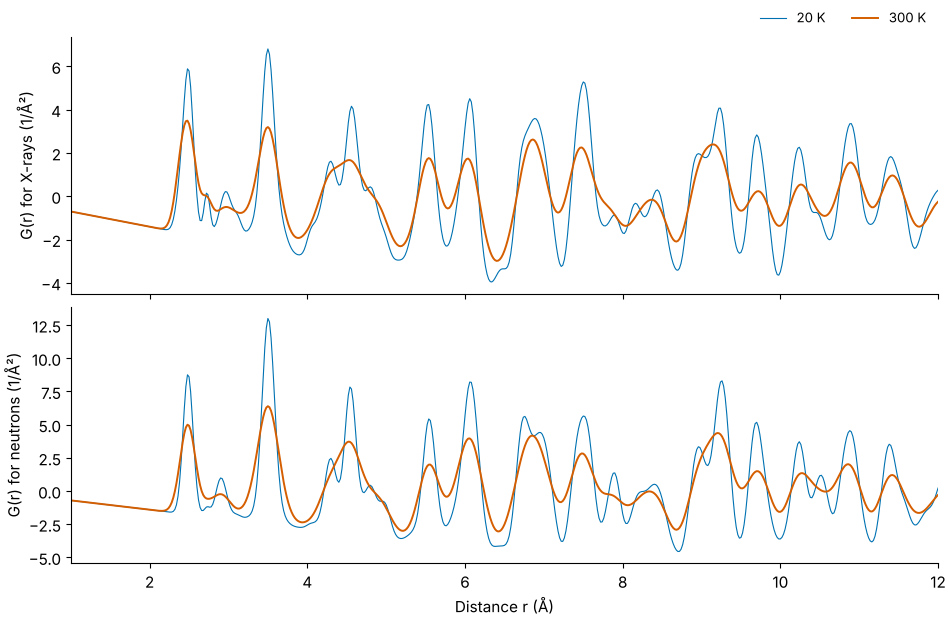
The reduced pair distribution function of S651 at 20 and 300 K, weighted for X-rays and for neutrons. The peaks' widths come from harmonic vibration alone, with no instrument's blur.

#### Kinetic energies and isotopes

An atom's kinetic energy K is half of its share of every mode's energy, and its mean force constant is its mass times its mean square angular frequency. K exceeds the classical 3kT/2 by an amount that, when hot, goes as the force constant over the mass, so among one element's sites the stiffest draws the heavy isotopes most. Modes too soft to count elsewhere are given their classical energy here. For a nominal isotope one unit heavier than the element's mean mass m, whether or not it has one, ln β = (K/kT − 3/2)/(m + 1), to first order in the mass. For the first site below at 300 K that is (43.643/25.852 − 1.5)/(32.06 + 1) = 5.69×10⁻³. Between two phases at equilibrium the difference of their 1000 ln β is the vibrational part of the fractionation, per thousand. In the heaviest elements the nucleus's size matters more.

| Element | Atoms | Nearest neighbour (Å) | K at 20 K (meV) | K at 300 K | K at 600 K | Force constant (N/m) | 1000 ln β at 300 K | At 600 K |
| --- | --- | --- | --- | --- | --- | --- | --- | --- |
| S | 1 | 2.377 | 22.811 | 43.643 | 80.047 | 128 | 5.69 | 1.46 |
| S | 1 | 2.370 | 22.724 | 43.608 | 80.029 | 127 | 5.65 | 1.45 |
| S | 1 | 2.483 | 23.685 | 43.738 | 80.090 | 130 | 5.80 | 1.48 |
| S | 1 | 2.488 | 24.268 | 43.984 | 80.219 | 136 | 6.09 | 1.56 |
| S | 1 | 2.470 | 23.085 | 43.546 | 79.992 | 125 | 5.58 | 1.42 |
| S | 1 | 2.481 | 22.812 | 43.430 | 79.931 | 122 | 5.44 | 1.39 |
| S | 1 | 2.487 | 20.904 | 42.727 | 79.567 | 103 | 4.62 | 1.18 |
| S | 1 | 2.486 | 22.784 | 43.422 | 79.927 | 121 | 5.43 | 1.39 |
| S | 1 | 2.370 | 22.725 | 43.609 | 80.029 | 127 | 5.65 | 1.45 |
| S | 1 | 2.377 | 22.809 | 43.641 | 80.046 | 128 | 5.69 | 1.46 |
| S | 1 | 2.488 | 24.275 | 43.987 | 80.220 | 136 | 6.09 | 1.56 |
| S | 1 | 2.482 | 23.680 | 43.736 | 80.089 | 130 | 5.80 | 1.48 |
| S | 1 | 2.482 | 22.858 | 43.450 | 79.942 | 122 | 5.47 | 1.40 |
| S | 1 | 2.469 | 23.046 | 43.529 | 79.983 | 124 | 5.56 | 1.42 |
| S | 1 | 2.492 | 20.821 | 42.695 | 79.550 | 102 | 4.58 | 1.17 |
| S | 1 | 2.481 | 22.888 | 43.465 | 79.950 | 123 | 5.48 | 1.40 |
| V | 1 | 2.383 | 15.458 | 41.368 | 78.877 | 107 | 1.93 | 0.49 |
| V | 1 | 2.370 | 15.729 | 41.484 | 78.938 | 112 | 2.02 | 0.51 |
| V | 1 | 2.370 | 15.730 | 41.485 | 78.938 | 112 | 2.02 | 0.51 |
| V | 1 | 2.383 | 15.455 | 41.366 | 78.876 | 107 | 1.93 | 0.49 |
| Fe | 1 | 2.480 | 12.614 | 40.341 | 78.346 | 70 | 1.06 | 0.27 |
| Fe | 1 | 2.469 | 12.534 | 40.324 | 78.338 | 69 | 1.05 | 0.27 |
| Fe | 1 | 2.490 | 12.343 | 40.270 | 78.310 | 67 | 1.02 | 0.26 |
| Fe | 1 | 2.481 | 12.689 | 40.362 | 78.357 | 71 | 1.08 | 0.27 |
| Fe | 1 | 2.485 | 12.335 | 40.270 | 78.309 | 67 | 1.02 | 0.26 |
| Fe | 1 | 2.470 | 12.504 | 40.318 | 78.334 | 69 | 1.05 | 0.26 |
| Fe | 1 | 2.479 | 12.645 | 40.348 | 78.350 | 71 | 1.07 | 0.27 |
| Fe | 1 | 2.487 | 12.325 | 40.268 | 78.308 | 67 | 1.01 | 0.26 |
| Fe | 1 | 2.486 | 12.698 | 40.362 | 78.357 | 71 | 1.08 | 0.27 |
| Fe | 1 | 2.486 | 12.351 | 40.272 | 78.311 | 67 | 1.02 | 0.26 |
| Te | 1 | 2.726 | 8.012 | 39.488 | 77.913 | 72 | 0.21 | 0.05 |
| Te | 1 | 2.726 | 8.013 | 39.488 | 77.913 | 72 | 0.21 | 0.05 |
| Te | 1 | 2.730 | 7.951 | 39.475 | 77.907 | 71 | 0.21 | 0.05 |
| Te | 1 | 2.730 | 7.948 | 39.475 | 77.907 | 71 | 0.21 | 0.05 |

### Limits

As a test, six supercells were drawn from the harmonic phonons' own distribution of displacements, with zero-point motion. This is the rms force that the harmonic constants miss in them, as a share of the whole, at the first of 100, 300 and 600 K where it passes 40%. The test's supercell is smaller than the phonons', and has harmonic constants of its own. A large share need not shift an element's mean frequency much.

| T (K) | All atoms of S651 | S | V | Fe | Te |
| --- | --- | --- | --- | --- | --- |
| 300 | 33% | 29% | 31% | 37% | 46% |
| 600 | 44% | 39% | 42% | 46% | 62% |

The motion is harmonic, so the peaks are symmetric. These values have no error bar of their own. For these phonons DFT's structure of S651 was relaxed afresh in the learned potential, which changed it by −0.5% in volume and up to 0.69 Å in an atom's place. The phonons are those of the result, which can differ from the search's structure too. With the force constants interpolated between the supercell's own wave vectors, S651 has imaginary modes down to 2.01i THz, which are left out of any sum that meets them. At q = (1/5, −4/15, 4/15) in the conventional cell's reciprocal axes, interpolation gives 2.01i THz, and a supercell that holds that wave vector gives 2.00i THz. So the structure may distort when cold, and values that hang on the lowest modes are unsure. The potential has no spins, so magnetic order, its heat capacity and its coupling to the lattice are left out. In S651 44% of the rms force at 600 K isn't harmonic, so its values at that temperature and above are rough. For Te in S651 46% of the rms force isn't harmonic at 300 K, so that element's motion is rough from there. No separate long-range electric term is added to the phonons, so the splitting of longitudinal from transverse optical modes is missing at Γ and rough near it. A shell ends at the widest gap in its distances that begins within 1.35 times the shortest. For loose contacts a small change of structure can move that end far, so their counts and means can't be compared between polymorphs. The Te–S contacts stop at 3.690 Å, and the next is at 4.772 Å.

Relaxed in the learned potential, S651 has the same structure as S693 and S604, with no atom over 0.01 Å from its counterpart. So these values are that one structure's, and can't tell those polymorphs apart.
